# Simulated properties of K4TlSb6AuO18, polymorph S28

The nominal charges in K4TlSb6AuO18 are K +1, Tl +1, Sb +5, Au +1 and O -2. A structure search gave the polymorphs and their orderings their names. “The learned potential” is the interatomic potential of that search. Our DFT code, like VASP, is a plane-wave DFT code. These logs supplement a report on the compound, whose other calculations supply the inputs that aren't derived here.

S28, an ordered state, as relaxed in r²SCAN+rVV10 with no U, in fractional coordinates:
P1; a 9.285, b 9.312, c 12.764, α 83.0, β 76.0, γ 60.1
K 0.367 0.225 0.710
K 0.674 0.225 0.790
K 0.687 0.563 0.713
K 0.822 0.564 0.250
K 0.000 0.559 0.787
K 0.026 0.889 0.715
K 0.186 0.215 0.251
K 0.334 0.892 0.787
Tl 0.477 0.343 0.250
Tl 0.304 0.809 0.250
Sb 0.934 0.229 0.994
Sb 0.269 0.225 0.990
Sb 0.763 0.229 0.503
Sb 0.766 0.886 0.505
Sb 0.267 0.555 0.995
Sb 0.600 0.556 0.996
Sb 0.095 0.556 0.502
Sb 0.092 0.226 0.515
Sb 0.596 0.890 0.991
Sb 0.937 0.884 0.000
Sb 0.423 0.891 0.505
Sb 0.427 0.557 0.509
Au 0.932 0.017 0.250
Au 0.636 0.973 0.250
O 0.500 0.090 0.898
O 0.367 0.627 0.087
O 0.589 0.356 0.415
O 0.987 0.017 0.087
O 0.935 0.757 0.596
O 0.669 0.090 0.591
O 0.232 0.424 0.898
O 0.564 0.754 0.900
O 0.876 0.017 0.413
O 0.703 0.352 0.086
O 0.584 0.972 0.414
O 0.926 0.157 0.601
O 0.164 0.158 0.899
O 0.694 0.971 0.087
O 0.916 0.685 0.414
O 0.316 0.349 0.082
O 0.266 0.088 0.602
O 0.994 0.429 0.602
O 0.830 0.826 0.906
O 0.829 0.425 0.900
O 0.201 0.348 0.419
O 0.031 0.681 0.086
O 0.922 0.305 0.419
O 0.261 0.491 0.598
O 0.499 0.490 0.903
O 0.034 0.303 0.082
O 0.245 0.022 0.421
O 0.643 0.689 0.085
O 0.597 0.422 0.601
O 0.329 0.757 0.601
O 0.898 0.086 0.910
O 0.164 0.759 0.904
O 0.531 0.688 0.416
O 0.364 0.019 0.080
O 0.258 0.628 0.414
O 0.595 0.827 0.594
K has 6 O at 2.55–2.99 Å; Tl has 6 O at 2.60–3.07 Å; Sb has 6 O at 1.97–2.08 Å; Au has 2 O at 2.02–2.03 Å.
By those neighbours, the K polyhedra share edges with one another and form isolated groups and sheets; the Tl polyhedra share edges with one another and form isolated groups; the Sb polyhedra share edges with one another and form sheets; no two Au share an anion. All the bonds between cations and anions together form a three-dimensional network.

A calculation below may use another cell or other axes, or relax the structure again.

## Charges and bonding of K4TlSb6AuO18 in polymorph S28

It is one ordered structure, in space group P1.

Bader's analysis divides space at the surfaces across which the electron density has no gradient, so that each nucleus has a basin. The basins were found in the density of all electrons, rebuilt from the projector-augmented waves, with the weights of Yu and Trinkle in critic2. The smooth valence density was then added up in them, since a grid can't resolve the cusps at the nuclei.

The cell has 60 atoms, and these vectors in Å, which fix the axes x, y and z and all fractional coordinates: a₁ = (9.2845, 0.0027, 0.0007); a₂ = (4.6332, 8.0781, -0.0013); a₃ = (3.0953, 0.0182, 12.3832). The density is that of r²SCAN+rVV10 in VASP at 600 eV, on a 2×2×2 mesh of k-points, and is tabulated on a grid of 144×144×192 points.

```
       N       E                     dE             d eps       ncg     rms          rms(c)
DAV:   1    -0.878865655510E+03   -0.87887E+03   -0.17312E+01 10104   0.438E+01    0.857E+00
DAV:   2    -0.878042552983E+03    0.82310E+00   -0.26297E+00  9856   0.299E+01    0.467E+00
DAV:   3    -0.877997344154E+03    0.45209E-01   -0.14215E+00 10368   0.109E+01    0.229E+00
DAV:   4    -0.878008944756E+03   -0.11601E-01   -0.26824E-01 10368   0.567E+00    0.206E+00
DAV:   5    -0.878014697096E+03   -0.57523E-02   -0.43787E-02 10368   0.162E+00    0.762E-01
DAV:   6    -0.878014071889E+03    0.62521E-03   -0.12306E-02 10000   0.108E+00    0.458E-01
DAV:   7    -0.878013521614E+03    0.55027E-03   -0.52585E-03 10368   0.524E-01    0.144E-01
DAV:   8    -0.878013621688E+03   -0.10007E-03   -0.11409E-03  9648   0.288E-01    0.520E-02
DAV:   9    -0.878013649148E+03   -0.27460E-04   -0.48762E-04  7008   0.207E-01    0.437E-02
DAV:  10    -0.878013658386E+03   -0.92377E-05   -0.16234E-04  6392   0.140E-01
   1 F= -.87801366E+03 E0= -.87801366E+03  d E =-.669437E-20
```

This is critic2's table, with the atoms in order of atomic number. Volumes are in bohr³, each of 0.14818 Å³. The last column has the valence electrons in each basin, and the columns cp, ncp and mult, which label the sites, aren't used. Nor are Pop and Lap, the sums of the whole density and its Laplacian, which the cusps spoil.

```
* Integrated atomic properties
# Integrable properties 1 to 4
# Id   cp   ncp   Name  Z   mult     Volume            Pop             Lap          electrons
  1    1    1      O    8   --   1.07652255E+02  9.29693871E+00 -1.70402041E-01  7.28029328E+00
  2    2    2      O    8   --   1.01841406E+02  9.24493434E+00 -1.17182137E+00  7.25180667E+00
  3    3    3      O    8   --   1.08009398E+02  9.25402023E+00 -8.70388859E-01  7.25067734E+00
  4    4    4      O    8   --   8.95873385E+01  9.14806357E+00  1.29083474E+00  7.16340622E+00
  5    5    5      O    8   --   1.08185304E+02  9.26136669E+00 -5.94715090E-01  7.28273258E+00
  6    6    6      O    8   --   1.06437220E+02  9.24051499E+00  1.18048020E+00  7.26286860E+00
  7    7    7      O    8   --   1.07492414E+02  9.25494923E+00 -4.10359344E-01  7.28384493E+00
  8    8    8      O    8   --   1.06860429E+02  9.27905481E+00  6.69959315E-01  7.28864111E+00
  9    9    9      O    8   --   8.91664643E+01  9.13453164E+00  1.43600249E+00  7.16110853E+00
  10   10   10     O    8   --   1.07271779E+02  9.22512616E+00 -5.08654928E-01  7.24600609E+00
  11   11   11     O    8   --   8.97591823E+01  9.15584027E+00  2.91145052E+00  7.16289880E+00
  12   12   12     O    8   --   1.05932574E+02  9.25090522E+00 -1.03001929E+00  7.28114273E+00
  13   13   13     O    8   --   1.06759897E+02  9.24749320E+00  9.30454424E-01  7.27795441E+00
  14   14   14     O    8   --   8.97831163E+01  9.14532284E+00  2.17460319E+00  7.16291394E+00
  15   15   15     O    8   --   1.21128978E+02  9.20886048E+00 -9.07031683E-01  7.23348996E+00
  16   16   16     O    8   --   1.05931015E+02  9.24193897E+00  2.52375324E-01  7.26076507E+00
  17   17   17     O    8   --   1.06889537E+02  9.26399802E+00 -3.69227570E-01  7.28199793E+00
  18   18   18     O    8   --   1.06392421E+02  9.26710026E+00  1.79043463E+00  7.28185201E+00
  19   19   19     O    8   --   1.05749918E+02  9.27864804E+00 -1.02095958E+00  7.27192316E+00
  20   20   20     O    8   --   1.06931847E+02  9.27718420E+00  1.24611816E+00  7.28313381E+00
  21   21   21     O    8   --   1.05355493E+02  9.25064472E+00  7.39923762E-01  7.25829085E+00
  22   22   22     O    8   --   1.20761398E+02  9.20658814E+00  4.76412576E-01  7.22963212E+00
  23   23   23     O    8   --   1.07656770E+02  9.24942211E+00  1.59964505E+00  7.26194208E+00
  24   24   24     O    8   --   1.05274710E+02  9.27223292E+00  2.16339010E-01  7.28286749E+00
  25   25   25     O    8   --   1.05680972E+02  9.26076811E+00  8.32668215E-01  7.28299482E+00
  26   26   26     O    8   --   1.08085206E+02  9.25505831E+00  1.78593016E-01  7.26231494E+00
  27   27   27     O    8   --   9.96564708E+01  9.25631001E+00  1.39288792E+00  7.25875380E+00
  28   28   28     O    8   --   1.07106125E+02  9.24996357E+00  2.42476025E-01  7.25515106E+00
  29   29   29     O    8   --   1.07037696E+02  9.29466215E+00  1.58886134E+00  7.28686756E+00
  30   30   30     O    8   --   1.06509074E+02  9.25979516E+00  2.04720500E-02  7.28433003E+00
  31   31   31     O    8   --   1.06020497E+02  9.24348188E+00  7.85876283E-01  7.26717343E+00
  32   32   32     O    8   --   1.06596879E+02  9.26138557E+00  6.51019073E-01  7.27826802E+00
  33   33   33     O    8   --   1.06703754E+02  9.24951211E+00  4.85097281E-01  7.25136307E+00
  34   34   34     O    8   --   9.92883509E+01  9.23377411E+00  1.26124174E+00  7.25473196E+00
  35   35   35     O    8   --   1.01381571E+02  9.21694949E+00 -1.81521299E+00  7.24993345E+00
  36   36   36     O    8   --   1.05759454E+02  9.32914797E+00 -1.46173096E+00  7.27148780E+00
  37   37   37     K    19  --   1.24642390E+02  1.78973489E+01 -1.42096731E+00  8.13815318E+00
  38   38   38     K    19  --   1.25287673E+02  1.76755454E+01  3.79356474E-01  8.13689516E+00
  39   39   39     K    19  --   1.24114553E+02  2.00142556E+01 -5.73982548E+00  8.13817647E+00
  40   40   40     K    19  --   1.44113137E+02  1.79391237E+01 -9.75756558E-01  8.11022911E+00
  41   41   41     K    19  --   1.24929533E+02  1.80945971E+01  1.73765870E+00  8.13700807E+00
  42   42   42     K    19  --   1.25402456E+02  1.82771080E+01 -1.22075616E+00  8.13652964E+00
  43   43   43     K    19  --   1.18488935E+02  1.89896232E+01 -4.96445421E+00  8.15678924E+00
  44   44   44     K    19  --   1.23756176E+02  1.78572083E+01  1.45447380E+00  8.13881298E+00
  45   45   45     Sb   51  --   6.43270076E+01  4.63899746E+01 -2.58232771E-01  1.20068394E+01
  46   46   46     Sb   51  --   6.28018215E+01  4.78149588E+01 -3.91507699E-01  1.20300279E+01
  47   47   47     Sb   51  --   6.36529696E+01  4.63552796E+01  2.76952198E-01  1.20113329E+01
  48   48   48     Sb   51  --   6.43345865E+01  4.68800253E+01 -2.60995942E-02  1.20063120E+01
  49   49   49     Sb   51  --   6.45680297E+01  4.70350212E+01 -1.86337486E-01  1.20113098E+01
  50   50   50     Sb   51  --   6.37682229E+01  4.63401547E+01 -1.35927563E-01  1.20224676E+01
  51   51   51     Sb   51  --   6.42501278E+01  4.75291081E+01 -1.71216805E-01  1.20184910E+01
  52   52   52     Sb   51  --   6.38204885E+01  4.66164119E+01 -4.11054482E-01  1.20201759E+01
  53   53   53     Sb   51  --   6.42437596E+01  4.80642379E+01  4.35391024E-01  1.20075114E+01
  54   54   54     Sb   51  --   6.36003163E+01  4.89811003E+01  5.39037170E-02  1.20136286E+01
  55   55   55     Sb   51  --   6.35370913E+01  5.12182253E+01  4.13060119E-01  1.20149998E+01
  56   56   56     Sb   51  --   6.44579546E+01  4.62834189E+01 -3.38968962E-02  1.20153461E+01
  57   57   57     Au   79  --   1.75472144E+02  7.66015072E+01 -1.13563930E+01  1.85553682E+01
  58   58   58     Au   79  --   1.67735566E+02  8.02894606E+01 -1.05537356E+00  1.85809666E+01
  59   59   59     Tl   81  --   1.85252470E+02  7.93173778E+01  7.64457531E-01  1.41887439E+01
  60   60   60     Tl   81  --   1.83255457E+02  7.78520470E+01  8.80884335E+00  1.41983245E+01
------------------------------------------------------------------------------------------------
  Sum                            6.26644978E+03  1.36307961E+03 -1.65861991E-10  5.35999999E+02
```

critic2 took 12.0 s, reading the grids included, with 16 threads (Intel(R) Xeon(R) Processor).

The basins hold 536.000 of the cell's 536 valence electrons, and fill 928.59 of its 928.59 Å³. An atom's charge is the valence count that the calculation gives it, less the electrons N in its basin. Its radius is that of a sphere of the basin's volume.

| Site | Atoms | Fractional position | Valence | N | Charge (e) | Volume (Å³) | Radius (Å) |
| --- | --- | --- | --- | --- | --- | --- | --- |
| K1 | 1 | 0.367 0.225 0.710 | 9 | 8.138 | +0.862 | 18.47 | 1.64 |
| K2 | 1 | 0.674 0.225 0.790 | 9 | 8.137 | +0.863 | 18.57 | 1.64 |
| K3 | 1 | 0.687 0.563 0.713 | 9 | 8.138 | +0.862 | 18.39 | 1.64 |
| K4 | 1 | 0.822 0.564 0.250 | 9 | 8.110 | +0.890 | 21.36 | 1.72 |
| K5 | 1 | 0.000 0.559 0.787 | 9 | 8.137 | +0.863 | 18.51 | 1.64 |
| K6 | 1 | 0.026 0.889 0.715 | 9 | 8.136 | +0.864 | 18.58 | 1.64 |
| K7 | 1 | 0.186 0.215 0.251 | 9 | 8.157 | +0.843 | 17.56 | 1.61 |
| K8 | 1 | 0.334 0.892 0.787 | 9 | 8.139 | +0.861 | 18.34 | 1.64 |
| Tl1 | 1 | 0.477 0.343 0.250 | 15 | 14.189 | +0.811 | 27.45 | 1.87 |
| Tl2 | 1 | 0.304 0.809 0.250 | 15 | 14.198 | +0.802 | 27.16 | 1.86 |
| Sb1 | 1 | 0.934 0.229 0.994 | 15 | 12.007 | +2.993 | 9.53 | 1.32 |
| Sb2 | 1 | 0.269 0.225 0.990 | 15 | 12.030 | +2.970 | 9.31 | 1.30 |
| Sb3 | 1 | 0.763 0.229 0.503 | 15 | 12.011 | +2.989 | 9.43 | 1.31 |
| Sb4 | 1 | 0.766 0.886 0.505 | 15 | 12.006 | +2.994 | 9.53 | 1.32 |
| Sb5 | 1 | 0.267 0.555 0.995 | 15 | 12.011 | +2.989 | 9.57 | 1.32 |
| Sb6 | 1 | 0.600 0.556 0.996 | 15 | 12.023 | +2.977 | 9.45 | 1.31 |
| Sb7 | 1 | 0.095 0.556 0.502 | 15 | 12.018 | +2.982 | 9.52 | 1.31 |
| Sb8 | 1 | 0.092 0.226 0.515 | 15 | 12.020 | +2.980 | 9.46 | 1.31 |
| Sb9 | 1 | 0.596 0.890 0.991 | 15 | 12.008 | +2.992 | 9.52 | 1.31 |
| Sb10 | 1 | 0.937 0.884 0.000 | 15 | 12.014 | +2.986 | 9.42 | 1.31 |
| Sb11 | 1 | 0.423 0.891 0.505 | 15 | 12.015 | +2.985 | 9.42 | 1.31 |
| Sb12 | 1 | 0.427 0.557 0.509 | 15 | 12.015 | +2.985 | 9.55 | 1.32 |
| Au1 | 1 | 0.932 0.017 0.250 | 19 | 18.555 | +0.445 | 26.00 | 1.84 |
| Au2 | 1 | 0.636 0.973 0.250 | 19 | 18.581 | +0.419 | 24.86 | 1.81 |
| O1 | 1 | 0.500 0.090 0.898 | 6 | 7.280 | -1.280 | 15.95 | 1.56 |
| O2 | 1 | 0.367 0.627 0.087 | 6 | 7.252 | -1.252 | 15.09 | 1.53 |
| O3 | 1 | 0.589 0.356 0.415 | 6 | 7.251 | -1.251 | 16.01 | 1.56 |
| O4 | 1 | 0.987 0.017 0.087 | 6 | 7.163 | -1.163 | 13.28 | 1.47 |
| O5 | 1 | 0.935 0.757 0.596 | 6 | 7.283 | -1.283 | 16.03 | 1.56 |
| O6 | 1 | 0.669 0.090 0.591 | 6 | 7.263 | -1.263 | 15.77 | 1.56 |
| O7 | 1 | 0.232 0.424 0.898 | 6 | 7.284 | -1.284 | 15.93 | 1.56 |
| O8 | 1 | 0.564 0.754 0.900 | 6 | 7.289 | -1.289 | 15.84 | 1.56 |
| O9 | 1 | 0.876 0.017 0.413 | 6 | 7.161 | -1.161 | 13.21 | 1.47 |
| O10 | 1 | 0.703 0.352 0.086 | 6 | 7.246 | -1.246 | 15.90 | 1.56 |
| O11 | 1 | 0.584 0.972 0.414 | 6 | 7.163 | -1.163 | 13.30 | 1.47 |
| O12 | 1 | 0.926 0.157 0.601 | 6 | 7.281 | -1.281 | 15.70 | 1.55 |
| O13 | 1 | 0.164 0.158 0.899 | 6 | 7.278 | -1.278 | 15.82 | 1.56 |
| O14 | 1 | 0.694 0.971 0.087 | 6 | 7.163 | -1.163 | 13.30 | 1.47 |
| O15 | 1 | 0.916 0.685 0.414 | 6 | 7.234 | -1.234 | 17.95 | 1.62 |
| O16 | 1 | 0.316 0.349 0.082 | 6 | 7.261 | -1.261 | 15.70 | 1.55 |
| O17 | 1 | 0.266 0.088 0.602 | 6 | 7.282 | -1.282 | 15.84 | 1.56 |
| O18 | 1 | 0.994 0.429 0.602 | 6 | 7.282 | -1.282 | 15.77 | 1.56 |
| O19 | 1 | 0.830 0.826 0.906 | 6 | 7.272 | -1.272 | 15.67 | 1.55 |
| O20 | 1 | 0.829 0.425 0.900 | 6 | 7.283 | -1.283 | 15.85 | 1.56 |
| O21 | 1 | 0.201 0.348 0.419 | 6 | 7.258 | -1.258 | 15.61 | 1.55 |
| O22 | 1 | 0.031 0.681 0.086 | 6 | 7.230 | -1.230 | 17.89 | 1.62 |
| O23 | 1 | 0.922 0.305 0.419 | 6 | 7.262 | -1.262 | 15.95 | 1.56 |
| O24 | 1 | 0.261 0.491 0.598 | 6 | 7.283 | -1.283 | 15.60 | 1.55 |
| O25 | 1 | 0.499 0.490 0.903 | 6 | 7.283 | -1.283 | 15.66 | 1.55 |
| O26 | 1 | 0.034 0.303 0.082 | 6 | 7.262 | -1.262 | 16.02 | 1.56 |
| O27 | 1 | 0.245 0.022 0.421 | 6 | 7.259 | -1.259 | 14.77 | 1.52 |
| O28 | 1 | 0.643 0.689 0.085 | 6 | 7.255 | -1.255 | 15.87 | 1.56 |
| O29 | 1 | 0.597 0.422 0.601 | 6 | 7.287 | -1.287 | 15.86 | 1.56 |
| O30 | 1 | 0.329 0.757 0.601 | 6 | 7.284 | -1.284 | 15.78 | 1.56 |
| O31 | 1 | 0.898 0.086 0.910 | 6 | 7.267 | -1.267 | 15.71 | 1.55 |
| O32 | 1 | 0.164 0.759 0.904 | 6 | 7.278 | -1.278 | 15.80 | 1.56 |
| O33 | 1 | 0.531 0.688 0.416 | 6 | 7.251 | -1.251 | 15.81 | 1.56 |
| O34 | 1 | 0.364 0.019 0.080 | 6 | 7.255 | -1.255 | 14.71 | 1.52 |
| O35 | 1 | 0.258 0.628 0.414 | 6 | 7.250 | -1.250 | 15.02 | 1.53 |
| O36 | 1 | 0.595 0.827 0.594 | 6 | 7.271 | -1.271 | 15.67 | 1.55 |

For an error bar the charges were found again in r²SCAN with lighter settings: 500 eV, a 2×2×1 mesh, a grid of 120×120×160 points and no rVV10.

```
* Integrated atomic properties
# Integrable properties 1 to 4
# Id   cp   ncp   Name  Z   mult     Volume            Pop             Lap          electrons
  1    1    1      O    8   --   1.07518376E+02  9.24563255E+00 -3.39797274E-01  7.28024263E+00
  2    2    2      O    8   --   1.01779396E+02  9.33708610E+00  1.73475293E-02  7.25173883E+00
  3    3    3      O    8   --   1.07838257E+02  9.18869391E+00  1.25146680E+00  7.25069894E+00
  4    4    4      O    8   --   8.95384792E+01  9.16945973E+00 -7.57409523E+00  7.16287551E+00
  5    5    5      O    8   --   1.08171501E+02  9.25787886E+00  7.61794818E-01  7.28273880E+00
  6    6    6      O    8   --   1.06396912E+02  9.22503233E+00  7.44614055E-01  7.26188632E+00
  7    7    7      O    8   --   1.07372622E+02  9.29704047E+00 -3.57309746E-01  7.28372023E+00
  8    8    8      O    8   --   1.06784176E+02  9.30709752E+00 -1.69998820E-01  7.28849699E+00
  9    9    9      O    8   --   8.91511813E+01  9.29744617E+00 -4.02455435E+00  7.16134557E+00
  10   10   10     O    8   --   1.07142268E+02  9.20130836E+00  1.07434575E+00  7.24621594E+00
  11   11   11     O    8   --   8.97412183E+01  9.19563517E+00 -1.63838736E+00  7.16247595E+00
  12   12   12     O    8   --   1.05723594E+02  9.33872265E+00 -3.01095282E+00  7.28047780E+00
  13   13   13     O    8   --   1.06619849E+02  9.29255824E+00  2.65073802E+00  7.27770115E+00
  14   14   14     O    8   --   8.97409548E+01  9.15371035E+00 -1.06657512E+00  7.16213347E+00
  15   15   15     O    8   --   1.21128574E+02  9.23562964E+00 -2.29723531E+00  7.23404538E+00
  16   16   16     O    8   --   1.05814083E+02  9.37110357E+00  8.88442382E-01  7.26038470E+00
  17   17   17     O    8   --   1.06769347E+02  9.22848349E+00  1.29459518E-01  7.28152016E+00
  18   18   18     O    8   --   1.06244521E+02  9.24398468E+00  6.75013864E-01  7.28106829E+00
  19   19   19     O    8   --   1.05555972E+02  9.29726311E+00 -9.10730926E-01  7.27157431E+00
  20   20   20     O    8   --   1.06876174E+02  9.28918132E+00  2.68843519E-01  7.28316302E+00
  21   21   21     O    8   --   1.05251986E+02  9.38821424E+00 -2.49871337E-02  7.25809617E+00
  22   22   22     O    8   --   1.20424298E+02  9.20331581E+00  4.07233381E-01  7.22954274E+00
  23   23   23     O    8   --   1.07554362E+02  9.25916789E+00  7.55223609E-02  7.26190256E+00
  24   24   24     O    8   --   1.05129209E+02  9.27944895E+00 -8.70460542E-03  7.28245681E+00
  25   25   25     O    8   --   1.05527467E+02  9.23505540E+00 -1.36084304E-01  7.28255640E+00
  26   26   26     O    8   --   1.07979482E+02  9.25715865E+00  1.06141858E+00  7.26224517E+00
  27   27   27     O    8   --   9.96157430E+01  9.21629500E+00  2.98763128E-01  7.25801973E+00
  28   28   28     O    8   --   1.07051652E+02  9.21732316E+00  2.34083977E-01  7.25561414E+00
  29   29   29     O    8   --   1.06990374E+02  9.27244904E+00 -6.41972205E-02  7.28683517E+00
  30   30   30     O    8   --   1.06384404E+02  9.27456533E+00  1.49038315E+00  7.28394479E+00
  31   31   31     O    8   --   1.05970307E+02  9.21883874E+00  3.48103258E-01  7.26707764E+00
  32   32   32     O    8   --   1.06602030E+02  9.27319158E+00 -1.19588716E+00  7.27825994E+00
  33   33   33     O    8   --   1.06657431E+02  9.18454459E+00 -5.21080585E-01  7.25146559E+00
  34   34   34     O    8   --   9.92590122E+01  9.25668249E+00  1.24212366E+00  7.25437085E+00
  35   35   35     O    8   --   1.01306810E+02  9.23177663E+00 -5.16273071E-01  7.25013082E+00
  36   36   36     O    8   --   1.05588136E+02  9.26648133E+00  3.57824432E-01  7.27064326E+00
  37   37   37     K    19  --   1.24750036E+02  1.78886779E+01 -1.18828009E+00  8.13788979E+00
  38   38   38     K    19  --   1.25409232E+02  1.83955905E+01 -7.91008291E-01  8.13657021E+00
  39   39   39     K    19  --   1.24221190E+02  1.79773561E+01  3.93010784E+00  8.13798370E+00
  40   40   40     K    19  --   1.44263826E+02  1.77148438E+01  1.27700021E+00  8.10864581E+00
  41   41   41     K    19  --   1.25020607E+02  2.11989151E+01 -5.47458977E+00  8.13675148E+00
  42   42   42     K    19  --   1.25473494E+02  1.77129832E+01  5.89172644E+00  8.13603989E+00
  43   43   43     K    19  --   1.18691130E+02  1.81914510E+01 -1.86431887E+01  8.15696119E+00
  44   44   44     K    19  --   1.23835242E+02  2.30089530E+01 -4.58792069E+00  8.13856652E+00
  45   45   45     Sb   51  --   6.45424653E+01  4.67519905E+01 -3.33717553E-01  1.20084677E+01
  46   46   46     Sb   51  --   6.30071415E+01  4.61583773E+01 -2.80442992E-01  1.20315617E+01
  47   47   47     Sb   51  --   6.38450824E+01  4.54204584E+01  1.57565299E+00  1.20123182E+01
  48   48   48     Sb   51  --   6.45449133E+01  4.81987228E+01  1.25309722E+00  1.20077763E+01
  49   49   49     Sb   51  --   6.47926302E+01  4.67810320E+01  1.53206262E-02  1.20123892E+01
  50   50   50     Sb   51  --   6.39422374E+01  4.59696010E+01 -1.48260010E-01  1.20228690E+01
  51   51   51     Sb   51  --   6.44751339E+01  4.61951196E+01  2.47954388E-02  1.20199436E+01
  52   52   52     Sb   51  --   6.40420851E+01  4.64229701E+01 -5.91987683E-02  1.20218963E+01
  53   53   53     Sb   51  --   6.44518319E+01  4.55704556E+01 -2.33259612E-01  1.20084440E+01
  54   54   54     Sb   51  --   6.37957396E+01  4.68079710E+01 -6.91275401E-01  1.20150153E+01
  55   55   55     Sb   51  --   6.37499400E+01  4.63006303E+01 -5.80787802E-01  1.20170076E+01
  56   56   56     Sb   51  --   6.46531278E+01  4.60843323E+01 -9.07006258E-02  1.20161397E+01
  57   57   57     Au   79  --   1.75602632E+02  1.12588408E+02  5.46462129E+01  1.85557302E+01
  58   58   58     Au   79  --   1.67680466E+02  8.23281164E+01 -3.84523783E+01  1.85812443E+01
  59   59   59     Tl   81  --   1.85294261E+02  8.04110116E+01  1.93540170E+00  1.41863833E+01
  60   60   60     Tl   81  --   1.83165179E+02  7.66830684E+01  1.08850221E+01  1.41957289E+01
------------------------------------------------------------------------------------------------
  Sum                            6.26644978E+03  1.39396849E+03 -5.25588462E-11  5.35999990E+02
```

critic2 took 8.9 s, reading the grids included, with 16 threads (AMD EPYC).

Then they were found with those settings in the hybrid HSE06.

```
       N       E                     dE             d eps       ncg     rms          rms(c)
DAV:   1    -0.435402642061E+03   -0.43540E+03   -0.80922E+00  4224   0.181E+01    0.652E+00
DAV:   2    -0.435535416689E+03   -0.13277E+00   -0.10459E+00  4528   0.728E+00    0.518E+00
DAV:   3    -0.435549845178E+03   -0.14428E-01   -0.19051E-01  4120   0.282E+00    0.422E+00
DAV:   4    -0.435553128180E+03   -0.32830E-02   -0.66770E-02  3184   0.176E+00    0.322E+00
DAV:   5    -0.435555272860E+03   -0.21447E-02   -0.28553E-02  2856   0.118E+00    0.258E+00
DAV:   6    -0.435555705780E+03   -0.43292E-03   -0.97186E-03  2328   0.939E-01    0.197E+00
DAV:   7    -0.435555473302E+03    0.23248E-03   -0.23339E-03  1568   0.726E-01    0.156E+00
DAV:   8    -0.435555305805E+03    0.16750E-03   -0.13963E-03  1440   0.624E-01    0.122E+00
DAV:   9    -0.435555246540E+03    0.59264E-04   -0.12688E-03  1440   0.583E-01    0.937E-01
DAV:  10    -0.435555252587E+03   -0.60467E-05   -0.11328E-03  1440   0.578E-01    0.715E-01
DAV:  11    -0.435555309713E+03   -0.57126E-04   -0.11784E-03  1456   0.523E-01    0.542E-01
DAV:  12    -0.435555376140E+03   -0.66427E-04   -0.97454E-04  1416   0.550E-01    0.412E-01
DAV:  13    -0.435555452315E+03   -0.76175E-04   -0.92915E-04  1408   0.476E-01    0.311E-01
DAV:  14    -0.435555528758E+03   -0.76443E-04   -0.83431E-04  1368   0.519E-01
   1 F= -.43555553E+03 E0= -.43555553E+03  d E =-.125762E-25
```

```
* Integrated atomic properties
# Integrable properties 1 to 4
# Id   cp   ncp   Name  Z   mult     Volume            Pop             Lap          electrons
  1    1    1      O    8   --   1.07567662E+02  9.25219533E+00 -3.35432679E-01  7.28640139E+00
  2    2    2      O    8   --   1.02147891E+02  9.34987946E+00  6.09612622E-02  7.26411371E+00
  3    3    3      O    8   --   1.08122945E+02  9.19914037E+00  1.05923265E+00  7.26080882E+00
  4    4    4      O    8   --   8.99272502E+01  9.18424431E+00 -7.13602815E+00  7.17710093E+00
  5    5    5      O    8   --   1.08231120E+02  9.26429182E+00  7.69299741E-01  7.28886475E+00
  6    6    6      O    8   --   1.06456957E+02  9.23213932E+00  7.19972758E-01  7.26860589E+00
  7    7    7      O    8   --   1.07430924E+02  9.30325363E+00 -3.12801130E-01  7.28961484E+00
  8    8    8      O    8   --   1.06833194E+02  9.31311761E+00 -8.43624693E-02  7.29421587E+00
  9    9    9      O    8   --   8.95394067E+01  9.31212116E+00 -4.02252444E+00  7.17552078E+00
  10   10   10     O    8   --   1.07433679E+02  9.21185728E+00  9.76660808E-01  7.25637296E+00
  11   11   11     O    8   --   9.01331475E+01  9.21056312E+00 -1.68720655E+00  7.17685312E+00
  12   12   12     O    8   --   1.05776950E+02  9.34501566E+00 -2.95886349E+00  7.28647048E+00
  13   13   13     O    8   --   1.06675207E+02  9.29890043E+00  2.70009549E+00  7.28368027E+00
  14   14   14     O    8   --   9.01361023E+01  9.16869454E+00 -8.74397143E-01  7.17648149E+00
  15   15   15     O    8   --   1.21525958E+02  9.24396761E+00 -2.29439212E+00  7.24220892E+00
  16   16   16     O    8   --   1.06003063E+02  9.38094006E+00  9.48070631E-01  7.26980571E+00
  17   17   17     O    8   --   1.06818749E+02  9.23499733E+00  1.41520203E-01  7.28763128E+00
  18   18   18     O    8   --   1.06295206E+02  9.25026985E+00  7.14856780E-01  7.28705517E+00
  19   19   19     O    8   --   1.05623368E+02  9.30400195E+00 -9.27826845E-01  7.27796353E+00
  20   20   20     O    8   --   1.06937041E+02  9.29543609E+00  2.48016104E-01  7.28913236E+00
  21   21   21     O    8   --   1.05448668E+02  9.39802727E+00 -1.38286343E-02  7.26756270E+00
  22   22   22     O    8   --   1.20781061E+02  9.21182760E+00  1.81554179E-01  7.23782509E+00
  23   23   23     O    8   --   1.07716152E+02  9.26700165E+00  7.98462519E-02  7.26944207E+00
  24   24   24     O    8   --   1.05173019E+02  9.28580300E+00  5.85783776E-02  7.28848741E+00
  25   25   25     O    8   --   1.05580850E+02  9.24150559E+00 -1.43675155E-01  7.28864631E+00
  26   26   26     O    8   --   1.08143000E+02  9.26504204E+00  1.04420157E+00  7.26977662E+00
  27   27   27     O    8   --   9.99026952E+01  9.22695729E+00  3.99293665E-01  7.26820755E+00
  28   28   28     O    8   --   1.07329195E+02  9.22749880E+00  1.31277468E-01  7.26543295E+00
  29   29   29     O    8   --   1.07050133E+02  9.27860443E+00 -9.95835339E-02  7.29273682E+00
  30   30   30     O    8   --   1.06446433E+02  9.28068489E+00  1.39553189E+00  7.28979562E+00
  31   31   31     O    8   --   1.06031445E+02  9.22599587E+00  2.95036499E-01  7.27382113E+00
  32   32   32     O    8   --   1.06663838E+02  9.27972070E+00 -1.15344294E+00  7.28447745E+00
  33   33   33     O    8   --   1.06943250E+02  9.19498583E+00 -5.24561057E-01  7.26153762E+00
  34   34   34     O    8   --   9.95406609E+01  9.26738199E+00  1.29544895E+00  7.26456121E+00
  35   35   35     O    8   --   1.01679974E+02  9.24461334E+00 -4.89495997E-01  7.26252716E+00
  36   36   36     O    8   --   1.05664267E+02  9.27328067E+00  2.84807916E-01  7.27711159E+00
  37   37   37     K    19  --   1.24832188E+02  1.78842744E+01 -1.14052601E+00  8.13373510E+00
  38   38   38     K    19  --   1.25496514E+02  1.83912082E+01 -8.09961221E-01  8.13241959E+00
  39   39   39     K    19  --   1.24304379E+02  1.79729236E+01  4.00702365E+00  8.13383643E+00
  40   40   40     K    19  --   1.44772701E+02  1.77118902E+01  1.49308841E+00  8.10677700E+00
  41   41   41     K    19  --   1.25113879E+02  2.11948359E+01 -5.62754549E+00  8.13268394E+00
  42   42   42     K    19  --   1.25568861E+02  1.77085245E+01  5.94840116E+00  8.13189002E+00
  43   43   43     K    19  --   1.18830739E+02  1.81879088E+01 -2.68479287E+01  8.15391608E+00
  44   44   44     K    19  --   1.23910239E+02  2.30048591E+01 -4.52667285E+00  8.13430237E+00
  45   45   45     Sb   51  --   6.41818391E+01  4.67357079E+01 -3.33093195E-01  1.19925611E+01
  46   46   46     Sb   51  --   6.26899725E+01  4.61430705E+01 -2.77377810E-01  1.20167143E+01
  47   47   47     Sb   51  --   6.34979860E+01  4.54046479E+01  1.56428388E+00  1.19967864E+01
  48   48   48     Sb   51  --   6.41721509E+01  4.81819911E+01  1.43429395E+00  1.19913287E+01
  49   49   49     Sb   51  --   6.44339293E+01  4.67652858E+01 -2.73627342E-02  1.19969796E+01
  50   50   50     Sb   51  --   6.35928936E+01  4.59540261E+01 -1.52578158E-01  1.20077729E+01
  51   51   51     Sb   51  --   6.41158118E+01  4.61795295E+01 -1.48796328E-02  1.20048305E+01
  52   52   52     Sb   51  --   6.37044895E+01  4.64075077E+01 -4.77626896E-02  1.20067460E+01
  53   53   53     Sb   51  --   6.40910741E+01  4.55542341E+01 -3.38962064E-01  1.19926599E+01
  54   54   54     Sb   51  --   6.34346931E+01  4.67911880E+01 -8.29302946E-01  1.19987652E+01
  55   55   55     Sb   51  --   6.34027492E+01  4.62846465E+01 -5.70188951E-01  1.20015743E+01
  56   56   56     Sb   51  --   6.42918056E+01  4.60683871E+01 -9.83127383E-02  1.20006839E+01
  57   57   57     Au   79  --   1.74557986E+02  1.12569704E+02  6.00785303E+01  1.85389490E+01
  58   58   58     Au   79  --   1.66725088E+02  8.23086163E+01 -3.42893862E+01  1.85630858E+01
  59   59   59     Tl   81  --   1.84558626E+02  8.03835601E+01  2.67466052E+00  1.41604867E+01
  60   60   60     Tl   81  --   1.82458727E+02  7.66554362E+01  8.28571875E+00  1.41696533E+01
------------------------------------------------------------------------------------------------
  Sum                            6.26644978E+03  1.39396792E+03 -6.02344841E-11  5.35999990E+02
```

The error bar is the root of the sum of the squares of the two changes in each element's mean. It covers the settings and the choice between these two functionals, and not the choice of how to divide space.

| Element | First run (e) | Lighter settings (e) | HSE06 (e) | ± |
| --- | --- | --- | --- | --- |
| K | +0.863 | +0.864 | +0.868 | 0.004 |
| Tl | +0.806 | +0.809 | +0.835 | 0.026 |
| Sb | +2.985 | +2.984 | +2.999 | 0.016 |
| Au | +0.432 | +0.432 | +0.449 | 0.017 |
| O | -1.256 | -1.255 | -1.264 | 0.008 |

Hirshfeld's rule divides space otherwise. It shares the density at each point among the atoms in proportion to their free, neutral densities, and usually gives smaller charges. Here it was applied to the smooth valence density of the first run.

```
* Integrated atomic properties
# Integrable properties 1 to 4
# Id   cp   ncp   Name  Z   mult     Volume            Pop             Lap          electrons
  1    1    1      O    8   --   6.27994476E+01  8.35645712E+00 -2.43770931E+00  6.33323229E+00
  2    2    2      O    8   --   6.14803029E+01  8.31706361E+00 -2.41445818E+00  6.31619094E+00
  3    3    3      O    8   --   6.34317427E+01  8.32715030E+00 -2.39706053E+00  6.31593559E+00
  4    4    4      O    8   --   5.67958862E+01  8.25743480E+00 -2.33423734E+00  6.26578061E+00
  5    5    5      O    8   --   6.27725114E+01  8.31835932E+00 -2.42928852E+00  6.33296936E+00
  6    6    6      O    8   --   6.25336484E+01  8.30737909E+00 -2.42459651E+00  6.32274251E+00
  7    7    7      O    8   --   6.26603674E+01  8.30945715E+00 -2.44097926E+00  6.33169915E+00
  8    8    8      O    8   --   6.21838217E+01  8.33180403E+00 -2.44298771E+00  6.33465102E+00
  9    9    9      O    8   --   5.67645196E+01  8.24642025E+00 -2.33542288E+00  6.26596167E+00
  10   10   10     O    8   --   6.36143173E+01  8.30337012E+00 -2.39329160E+00  6.31640472E+00
  11   11   11     O    8   --   5.68570790E+01  8.26469351E+00 -2.34016886E+00  6.26492359E+00
  12   12   12     O    8   --   6.22811846E+01  8.30891489E+00 -2.43753125E+00  6.33243852E+00
  13   13   13     O    8   --   6.26388921E+01  8.30528720E+00 -2.43606241E+00  6.32894716E+00
  14   14   14     O    8   --   5.68533695E+01  8.25394652E+00 -2.34072464E+00  6.26469309E+00
  15   15   15     O    8   --   7.10123741E+01  8.30529303E+00 -2.29081742E+00  6.32284985E+00
  16   16   16     O    8   --   6.31391450E+01  8.31464552E+00 -2.39215089E+00  6.32627671E+00
  17   17   17     O    8   --   6.24318282E+01  8.32163077E+00 -2.43322939E+00  6.33300757E+00
  18   18   18     O    8   --   6.23831296E+01  8.32517687E+00 -2.44036585E+00  6.33331661E+00
  19   19   19     O    8   --   6.22163821E+01  8.33684019E+00 -2.44651481E+00  6.32313476E+00
  20   20   20     O    8   --   6.25522396E+01  8.33301450E+00 -2.44811506E+00  6.33227248E+00
  21   21   21     O    8   --   6.30775634E+01  8.32665811E+00 -2.39042714E+00  6.32714568E+00
  22   22   22     O    8   --   7.12854396E+01  8.30717405E+00 -2.28831875E+00  6.32317779E+00
  23   23   23     O    8   --   6.53399368E+01  8.32746754E+00 -2.36484483E+00  6.33319042E+00
  24   24   24     O    8   --   6.21726332E+01  8.33337912E+00 -2.43262077E+00  6.33735111E+00
  25   25   25     O    8   --   6.22991579E+01  8.32138400E+00 -2.43423702E+00  6.33695052E+00
  26   26   26     O    8   --   6.55233970E+01  8.33279739E+00 -2.36645821E+00  6.33327780E+00
  27   27   27     O    8   --   6.17030148E+01  8.33465457E+00 -2.37672815E+00  6.32990316E+00
  28   28   28     O    8   --   6.51991488E+01  8.33166880E+00 -2.35027056E+00  6.32994334E+00
  29   29   29     O    8   --   6.24207612E+01  8.34719806E+00 -2.44813352E+00  6.33273974E+00
  30   30   30     O    8   --   6.23925329E+01  8.31508319E+00 -2.44310453E+00  6.33289703E+00
  31   31   31     O    8   --   6.23377468E+01  8.30827331E+00 -2.42681774E+00  6.32505559E+00
  32   32   32     O    8   --   6.26889853E+01  8.32140835E+00 -2.43061373E+00  6.33150966E+00
  33   33   33     O    8   --   6.52628724E+01  8.33441193E+00 -2.35037518E+00  6.32935371E+00
  34   34   34     O    8   --   6.17398558E+01  8.31449890E+00 -2.37972089E+00  6.32822579E+00
  35   35   35     O    8   --   6.14118628E+01  8.29109160E+00 -2.41343201E+00  6.31629622E+00
  36   36   36     O    8   --   6.20996973E+01  8.38695341E+00 -2.44499459E+00  6.32227185E+00
  37   37   37     K    19  --   1.78527796E+02  1.84820353E+01  2.00380979E+00  8.71575070E+00
  38   38   38     K    19  --   1.79253447E+02  1.82586194E+01  2.00261645E+00  8.71304499E+00
  39   39   39     K    19  --   1.77659293E+02  2.05969461E+01  1.99039309E+00  8.71389660E+00
  40   40   40     K    19  --   2.16139822E+02  1.85805945E+01  2.17021619E+00  8.74379767E+00
  41   41   41     K    19  --   1.78804613E+02  1.86778150E+01  1.99641589E+00  8.71329144E+00
  42   42   42     K    19  --   1.79380764E+02  1.88575648E+01  1.99366495E+00  8.71013626E+00
  43   43   43     K    19  --   1.73294932E+02  1.96223116E+01  2.07738738E+00  8.77633506E+00
  44   44   44     K    19  --   1.77680687E+02  1.84424423E+01  2.01049631E+00  8.71706566E+00
  45   45   45     Sb   51  --   1.50880532E+02  4.86618045E+01  5.54439596E+00  1.43027865E+01
  46   46   46     Sb   51  --   1.42431796E+02  5.01053215E+01  5.49944348E+00  1.43466749E+01
  47   47   47     Sb   51  --   1.46989763E+02  4.86419282E+01  5.55255329E+00  1.43228346E+01
  48   48   48     Sb   51  --   1.49989994E+02  4.91551178E+01  5.58554818E+00  1.43051035E+01
  49   49   49     Sb   51  --   1.52854288E+02  4.93038604E+01  5.49715955E+00  1.43038140E+01
  50   50   50     Sb   51  --   1.44691492E+02  4.86257605E+01  5.49869765E+00  1.43323325E+01
  51   51   51     Sb   51  --   1.49570905E+02  4.98085516E+01  5.49251639E+00  1.43222713E+01
  52   52   52     Sb   51  --   1.47069744E+02  4.88909722E+01  5.48230173E+00  1.43202329E+01
  53   53   53     Sb   51  --   1.48537151E+02  5.03371827E+01  5.50562477E+00  1.43045377E+01
  54   54   54     Sb   51  --   1.45667459E+02  5.12708915E+01  5.59983480E+00  1.43278006E+01
  55   55   55     Sb   51  --   1.44100812E+02  5.35045715E+01  5.50664859E+00  1.43261499E+01
  56   56   56     Sb   51  --   1.48791247E+02  4.85546755E+01  5.48572553E+00  1.43102055E+01
  57   57   57     Au   79  --   1.70634485E+02  7.67812253E+01  3.54983111E-01  1.87381282E+01
  58   58   58     Au   79  --   1.64722719E+02  8.04467837E+01  2.95845644E-01  1.87420243E+01
  59   59   59     Tl   81  --   2.22953236E+02  7.97813353E+01  1.63395076E+00  1.46590529E+01
  60   60   60     Tl   81  --   2.21466011E+02  7.83128549E+01  1.61658055E+00  1.46660138E+01
------------------------------------------------------------------------------------------------
  Sum                            6.26644978E+03  1.36307961E+03  1.99553041E-10  5.35999999E+02
```

critic2 took 33.0 s, reading the grids included, with 16 threads (Intel(R) Xeon(R) Processor).

| Element | Valence | Mean N | Hirshfeld charge (e) | Bader charge (e) |
| --- | --- | --- | --- | --- |
| K | 9 | 8.725 | +0.275 | +0.863 |
| Tl | 15 | 14.663 | +0.337 | +0.806 |
| Sb | 15 | 14.319 | +0.681 | +2.985 |
| Au | 19 | 18.740 | +0.260 | +0.432 |
| O | 6 | 6.321 | -0.321 | -1.256 |

The nominal charges are oxidation states that were assumed with the composition, and not calculated, so they need not be this structure's. Against them the mean Bader charges are K +0.86 for +1 (86%), Tl +0.81 for +1 (81%), Sb +2.99 for +5 (60%), Au +0.43 for +1 (43%) and O -1.26 for -2 (63%).

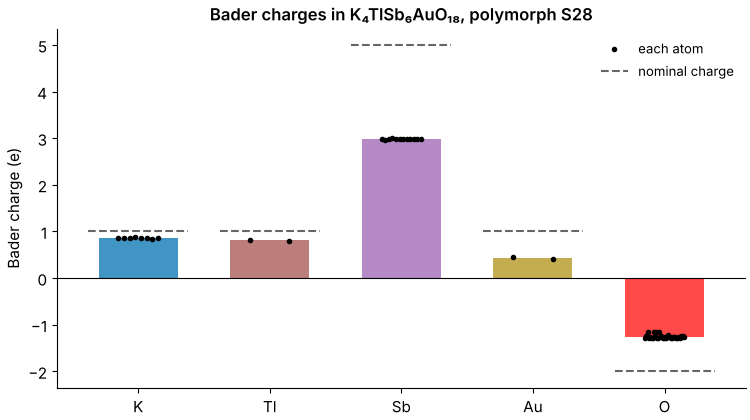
The Bader charge of each atom (dots) and each element's mean (bars), with the assumed nominal charges (dashed).

Neighbours are pairs with no third atom in the sphere that they span, and within 1.2 times either atom's nearest distance, with each distance scaled by the two covalent radii. A contact with under a fifth of the density of the densest one between the same elements is left out, as is one whose line dips twice. Along each pair's straight line the density of all electrons was interpolated, and its least value found. That lies close to the bond critical point of an unbent bond. It is low where closed shells touch, and higher where electrons are shared. Its place divides the distance into two radii.

| Pair | Distance (Å) | In the cell | Least density (e/Å³) | First radius (Å) | Second radius (Å) |
| --- | --- | --- | --- | --- | --- |
| Sb10–O22 | 1.971 | 1 | 0.887 | 1.01 | 0.97 |
| Sb11–O27 | 1.973 | 1 | 0.877 | 1.01 | 0.97 |
| Sb3–O23 | 1.976 | 1 | 0.872 | 1.01 | 0.97 |
| Sb3–O3 | 1.979 | 1 | 0.866 | 1.01 | 0.97 |
| Sb4–O5 | 1.980 | 1 | 0.864 | 1.01 | 0.97 |
| Sb4–O15 | 1.982 | 1 | 0.868 | 1.01 | 0.97 |
| Sb4–O36 | 1.983 | 1 | 0.855 | 1.01 | 0.97 |
| Sb4–O6 | 1.985 | 1 | 0.852 | 1.01 | 0.97 |
| Sb9–O8 | 1.985 | 1 | 0.851 | 1.01 | 0.97 |
| Sb7–O21 | 1.986 | 1 | 0.853 | 1.01 | 0.97 |
| Sb9–O34 | 1.986 | 1 | 0.851 | 1.01 | 0.97 |
| Sb8–O18 | 1.987 | 1 | 0.849 | 1.01 | 0.97 |
| Sb10–O32 | 1.987 | 1 | 0.850 | 1.01 | 0.97 |
| Sb11–O33 | 1.987 | 1 | 0.849 | 1.01 | 0.97 |
| Sb1–O26 | 1.990 | 1 | 0.844 | 1.01 | 0.98 |
| Sb1–O10 | 1.990 | 1 | 0.842 | 1.01 | 0.98 |
| Sb9–O19 | 1.991 | 1 | 0.840 | 1.02 | 0.98 |
| Sb8–O12 | 1.992 | 1 | 0.840 | 1.02 | 0.98 |
| Sb12–O24 | 1.992 | 1 | 0.835 | 1.02 | 0.98 |
| Sb1–O20 | 1.993 | 1 | 0.836 | 1.02 | 0.98 |
| Sb10–O19 | 1.993 | 1 | 0.836 | 1.02 | 0.98 |
| Sb2–O7 | 1.994 | 1 | 0.839 | 1.02 | 0.98 |
| Sb7–O35 | 1.995 | 1 | 0.831 | 1.02 | 0.98 |
| Sb8–O17 | 1.995 | 1 | 0.830 | 1.02 | 0.98 |
| Sb10–O31 | 1.995 | 1 | 0.836 | 1.02 | 0.98 |
| Sb11–O30 | 1.995 | 1 | 0.830 | 1.02 | 0.98 |
| Sb1–O31 | 1.996 | 1 | 0.829 | 1.02 | 0.98 |
| Sb2–O13 | 1.998 | 1 | 0.826 | 1.02 | 0.98 |
| Sb2–O16 | 1.998 | 1 | 0.828 | 1.02 | 0.98 |
| Sb5–O16 | 1.998 | 1 | 0.830 | 1.02 | 0.98 |
| Sb1–O13 | 1.999 | 1 | 0.826 | 1.02 | 0.98 |
| Sb11–O36 | 1.999 | 1 | 0.825 | 1.02 | 0.98 |
| Sb6–O2 | 2.000 | 1 | 0.821 | 1.02 | 0.98 |
| Sb9–O28 | 2.000 | 1 | 0.830 | 1.02 | 0.98 |
| Sb3–O6 | 2.001 | 1 | 0.822 | 1.02 | 0.98 |
| Sb3–O29 | 2.001 | 1 | 0.824 | 1.02 | 0.98 |
| Sb6–O25 | 2.001 | 1 | 0.817 | 1.02 | 0.98 |
| Sb6–O10 | 2.003 | 1 | 0.822 | 1.02 | 0.98 |
| Sb12–O29 | 2.003 | 1 | 0.812 | 1.02 | 0.98 |
| Sb9–O1 | 2.004 | 1 | 0.811 | 1.02 | 0.98 |
| Sb5–O25 | 2.005 | 1 | 0.813 | 1.02 | 0.98 |
| Sb12–O30 | 2.005 | 1 | 0.807 | 1.02 | 0.98 |
| Sb6–O28 | 2.006 | 1 | 0.816 | 1.02 | 0.98 |
| Sb2–O1 | 2.007 | 1 | 0.806 | 1.02 | 0.98 |
| Sb6–O20 | 2.008 | 1 | 0.812 | 1.02 | 0.98 |
| Sb7–O15 | 2.008 | 1 | 0.811 | 1.02 | 0.98 |
| Sb2–O34 | 2.009 | 1 | 0.806 | 1.02 | 0.98 |
| Sb3–O12 | 2.010 | 1 | 0.812 | 1.03 | 0.98 |
| Sb5–O32 | 2.010 | 1 | 0.798 | 1.03 | 0.98 |
| Sb5–O2 | 2.010 | 1 | 0.807 | 1.03 | 0.98 |
| Sb5–O7 | 2.011 | 1 | 0.804 | 1.03 | 0.99 |
| Sb2–O26 | 2.012 | 1 | 0.805 | 1.03 | 0.99 |
| Sb8–O21 | 2.012 | 1 | 0.806 | 1.03 | 0.99 |
| Sb6–O8 | 2.014 | 1 | 0.794 | 1.03 | 0.99 |
| Sb7–O24 | 2.014 | 1 | 0.796 | 1.03 | 0.99 |
| Sb11–O17 | 2.014 | 1 | 0.804 | 1.03 | 0.99 |
| Sb12–O35 | 2.014 | 1 | 0.799 | 1.03 | 0.99 |
| Sb12–O3 | 2.016 | 1 | 0.795 | 1.03 | 0.99 |
| Sb7–O5 | 2.019 | 1 | 0.790 | 1.03 | 0.99 |
| Sb5–O22 | 2.021 | 1 | 0.782 | 1.03 | 0.99 |
| Sb7–O18 | 2.021 | 1 | 0.788 | 1.03 | 0.99 |
| Sb12–O33 | 2.021 | 1 | 0.790 | 1.03 | 0.99 |
| Sb8–O27 | 2.024 | 1 | 0.780 | 1.03 | 0.99 |
| Sb8–O23 | 2.026 | 1 | 0.779 | 1.03 | 0.99 |
| Sb10–O4 | 2.039 | 1 | 0.746 | 1.04 | 1.00 |
| Sb10–O14 | 2.042 | 1 | 0.736 | 1.04 | 1.00 |
| Sb3–O9 | 2.055 | 1 | 0.720 | 1.05 | 1.01 |
| Sb4–O9 | 2.056 | 1 | 0.721 | 1.05 | 1.01 |
| Sb11–O11 | 2.059 | 1 | 0.711 | 1.05 | 1.01 |
| Sb4–O11 | 2.062 | 1 | 0.708 | 1.05 | 1.01 |
| Sb1–O4 | 2.075 | 1 | 0.684 | 1.04 | 1.04 |
| Sb9–O14 | 2.079 | 1 | 0.684 | 1.06 | 1.02 |
| Au1–O9 | 2.018 | 1 | 0.812 | 1.07 | 0.95 |
| Au1–O4 | 2.019 | 1 | 0.812 | 1.07 | 0.95 |
| Au2–O14 | 2.025 | 1 | 0.801 | 1.07 | 0.95 |
| Au2–O11 | 2.026 | 1 | 0.800 | 1.07 | 0.95 |
| Au1–Au2 | 2.971 | 1 | 0.234 | 1.49 | 1.49 |
| Tl1–Au2 | 3.001 | 1 | 0.218 | 1.47 | 1.53 |
| Tl2–Au1 | 3.004 | 1 | 0.221 | 1.47 | 1.53 |
| K1–O24 | 2.554 | 1 | 0.169 | 1.30 | 1.25 |
| K8–O13 | 2.554 | 1 | 0.169 | 1.30 | 1.25 |
| K2–O25 | 2.557 | 1 | 0.169 | 1.30 | 1.25 |
| K8–O8 | 2.565 | 1 | 0.165 | 1.31 | 1.26 |
| K6–O30 | 2.566 | 1 | 0.165 | 1.31 | 1.26 |
| K3–O29 | 2.568 | 1 | 0.164 | 1.31 | 1.26 |
| K5–O7 | 2.568 | 1 | 0.164 | 1.31 | 1.26 |
| K8–O32 | 2.569 | 1 | 0.163 | 1.31 | 1.26 |
| K1–O17 | 2.571 | 1 | 0.163 | 1.31 | 1.26 |
| K5–O20 | 2.571 | 1 | 0.163 | 1.31 | 1.26 |
| K3–O18 | 2.572 | 1 | 0.163 | 1.31 | 1.26 |
| K2–O1 | 2.573 | 1 | 0.162 | 1.31 | 1.26 |
| K6–O5 | 2.573 | 1 | 0.161 | 1.31 | 1.26 |
| K6–O12 | 2.577 | 1 | 0.161 | 1.31 | 1.26 |
| K1–O6 | 2.579 | 1 | 0.158 | 1.32 | 1.26 |
| K3–O36 | 2.593 | 1 | 0.154 | 1.32 | 1.27 |
| K2–O31 | 2.595 | 1 | 0.153 | 1.32 | 1.27 |
| K5–O19 | 2.617 | 1 | 0.146 | 1.33 | 1.28 |
| K7–O27 | 2.619 | 1 | 0.146 | 1.34 | 1.28 |
| K7–O34 | 2.652 | 1 | 0.136 | 1.35 | 1.30 |
| K7–O21 | 2.668 | 1 | 0.132 | 1.36 | 1.31 |
| K7–O23 | 2.674 | 1 | 0.130 | 1.36 | 1.31 |
| K7–O26 | 2.682 | 1 | 0.129 | 1.37 | 1.31 |
| K7–O16 | 2.690 | 1 | 0.126 | 1.37 | 1.32 |
| K4–O28 | 2.787 | 1 | 0.096 | 1.42 | 1.37 |
| K4–O33 | 2.797 | 1 | 0.094 | 1.43 | 1.37 |
| K2–O12 | 2.798 | 1 | 0.100 | 1.43 | 1.37 |
| K8–O17 | 2.799 | 1 | 0.099 | 1.43 | 1.37 |
| K3–O8 | 2.803 | 1 | 0.098 | 1.43 | 1.37 |
| K5–O18 | 2.807 | 1 | 0.097 | 1.43 | 1.38 |
| K1–O1 | 2.832 | 1 | 0.093 | 1.44 | 1.39 |
| K8–O30 | 2.840 | 1 | 0.091 | 1.45 | 1.39 |
| K5–O24 | 2.842 | 1 | 0.090 | 1.45 | 1.39 |
| K1–O7 | 2.849 | 1 | 0.090 | 1.45 | 1.40 |
| K3–O25 | 2.853 | 1 | 0.089 | 1.46 | 1.40 |
| K2–O29 | 2.856 | 1 | 0.088 | 1.46 | 1.40 |
| K6–O19 | 2.860 | 1 | 0.087 | 1.46 | 1.40 |
| K5–O5 | 2.861 | 1 | 0.087 | 1.46 | 1.40 |
| K3–O20 | 2.867 | 1 | 0.086 | 1.46 | 1.40 |
| K6–O32 | 2.868 | 1 | 0.086 | 1.46 | 1.41 |
| K8–O36 | 2.887 | 1 | 0.082 | 1.47 | 1.41 |
| K1–O13 | 2.891 | 1 | 0.082 | 1.47 | 1.42 |
| K6–O31 | 2.910 | 1 | 0.079 | 1.48 | 1.43 |
| K4–O23 | 2.962 | 1 | 0.066 | 1.48 | 1.48 |
| K4–O26 | 2.974 | 1 | 0.065 | 1.49 | 1.49 |
| K4–O15 | 2.979 | 1 | 0.062 | 1.49 | 1.49 |
| K4–O22 | 2.980 | 1 | 0.062 | 1.49 | 1.49 |
| K2–O6 | 2.986 | 1 | 0.067 | 1.49 | 1.49 |
| K7–Sb2 | 3.234 | 1 | 0.078 | 1.52 | 1.71 |
| K7–Sb8 | 3.270 | 1 | 0.076 | 1.54 | 1.73 |
| K1–Sb2 | 3.469 | 1 | 0.054 | 1.60 | 1.87 |
| K7–Tl2 | 3.367 | 1 | 0.058 | 1.55 | 1.82 |
| K7–Tl1 | 3.451 | 1 | 0.049 | 1.59 | 1.86 |
| K4–Au2 | 3.308 | 1 | 0.068 | 1.52 | 1.79 |
| K7–Au2 | 3.625 | 1 | 0.039 | 1.63 | 1.99 |
| K7–Au1 | 3.648 | 1 | 0.038 | 1.64 | 2.01 |
| K3–K8 | 3.198 | 1 | 0.041 | 1.60 | 1.60 |
| K5–K6 | 3.205 | 1 | 0.040 | 1.60 | 1.60 |
| K2–K6 | 3.224 | 1 | 0.038 | 1.61 | 1.61 |
| K6–K8 | 3.229 | 1 | 0.038 | 1.61 | 1.61 |
| K2–K3 | 3.234 | 1 | 0.037 | 1.62 | 1.62 |
| K3–K5 | 3.252 | 1 | 0.036 | 1.63 | 1.63 |
| K1–K2 | 3.254 | 1 | 0.036 | 1.63 | 1.63 |
| K1–K8 | 3.276 | 1 | 0.034 | 1.64 | 1.64 |
| K1–K5 | 3.286 | 1 | 0.034 | 1.64 | 1.64 |
| K4–K7 | 3.327 | 1 | 0.029 | 1.66 | 1.66 |

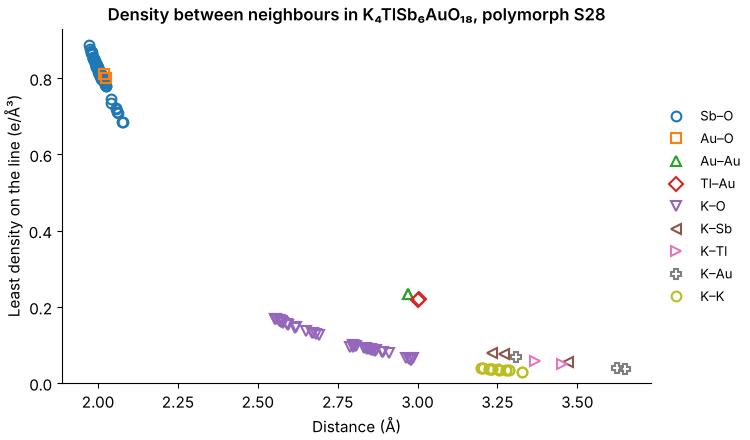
The least electron density on the straight line between each pair of neighbours, against their distance.

This is the density in e/Å³ along the densest contact of each pair of elements, against the share of the way from the first atom to the second.

| Share | Sb–O, 1.97 Å | Au–O, 2.02 Å | Au–Au, 2.97 Å | Tl–Au, 3.00 Å | K–O, 2.55 Å | K–Sb, 3.23 Å | K–Tl, 3.37 Å | K–Au, 3.31 Å | K–K, 3.20 Å |
| --- | --- | --- | --- | --- | --- | --- | --- | --- | --- |
| 0.15 | 37.5 | 78.6 | 17.3 | 18.2 | 5.32 | 3.98 | 3.77 | 3.86 | 4.03 |
| 0.20 | 24.6 | 23.9 | 7.23 | 7.37 | 3.7 | 2.39 | 2.13 | 2.24 | 2.47 |
| 0.25 | 13.3 | 11.9 | 3.09 | 2.9 | 2.43 | 1.15 | 0.968 | 1.04 | 1.21 |
| 0.30 | 6.23 | 6.33 | 1.4 | 1.24 | 1.38 | 0.507 | 0.407 | 0.448 | 0.541 |
| 0.35 | 2.92 | 3.31 | 0.697 | 0.606 | 0.73 | 0.225 | 0.172 | 0.193 | 0.235 |
| 0.40 | 1.55 | 1.81 | 0.394 | 0.348 | 0.386 | 0.114 | 0.084 | 0.0957 | 0.105 |
| 0.45 | 1.03 | 1.11 | 0.268 | 0.243 | 0.224 | 0.0802 | 0.0587 | 0.0686 | 0.0539 |
| 0.50 | 0.892 | 0.85 | 0.234 | 0.222 | 0.171 | 0.0826 | 0.0664 | 0.0794 | 0.0407 |
| 0.55 | 0.942 | 0.826 | 0.269 | 0.264 | 0.192 | 0.108 | 0.102 | 0.124 | 0.0541 |
| 0.60 | 1.16 | 0.988 | 0.398 | 0.39 | 0.285 | 0.16 | 0.18 | 0.218 | 0.105 |
| 0.65 | 1.55 | 1.35 | 0.705 | 0.682 | 0.482 | 0.258 | 0.346 | 0.414 | 0.235 |
| 0.70 | 2.17 | 1.97 | 1.41 | 1.35 | 0.871 | 0.489 | 0.724 | 0.862 | 0.542 |
| 0.75 | 3.13 | 2.95 | 3.12 | 2.97 | 1.61 | 1.21 | 1.72 | 1.97 | 1.21 |
| 0.80 | 4.47 | 4.37 | 7.26 | 6.95 | 2.95 | 3.97 | 4.67 | 4.91 | 2.47 |
| 0.85 | 6.16 | 6.17 | 17.3 | 16.7 | 5.11 | 14 | 13.1 | 12.6 | 4.03 |

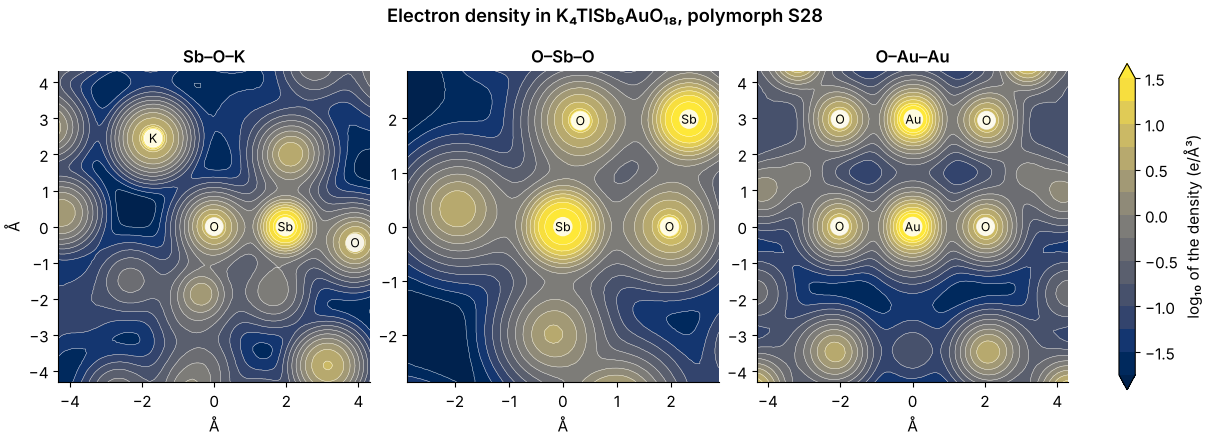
The density of all electrons in planes through Sb–O–K, O–Sb–O and O–Au–Au, with contours a quarter of a decade apart. Atoms within 0.35 Å of a plane are labelled.

The electron localisation function, ELF, is near 1 where electrons pair, 0.5 in a uniform gas, and near 0 between closed shells. It was found from the smooth valence orbitals on a grid of 56×56×80 points, so it is only qualitative near a nucleus, and means nothing inside the cores. These are its values along the same lines.

| Share | Sb–O | Au–O | Au–Au | Tl–Au | K–O | K–Sb | K–Tl | K–Au | K–K |
| --- | --- | --- | --- | --- | --- | --- | --- | --- | --- |
| 0.25 | 0.05 | 0.59 | 0.53 | 0.22 | 0.87 | 0.85 | 0.84 | 0.85 | 0.86 |
| 0.30 | 0.13 | 0.52 | 0.44 | 0.35 | 0.85 | 0.70 | 0.70 | 0.73 | 0.79 |
| 0.35 | 0.22 | 0.40 | 0.36 | 0.38 | 0.75 | 0.32 | 0.31 | 0.35 | 0.59 |
| 0.40 | 0.30 | 0.28 | 0.28 | 0.29 | 0.42 | 0.05 | 0.05 | 0.07 | 0.20 |
| 0.45 | 0.34 | 0.18 | 0.19 | 0.20 | 0.11 | 0.02 | 0.02 | 0.03 | 0.03 |
| 0.50 | 0.41 | 0.17 | 0.15 | 0.18 | 0.05 | 0.03 | 0.06 | 0.07 | 0.01 |
| 0.55 | 0.53 | 0.30 | 0.20 | 0.24 | 0.10 | 0.07 | 0.21 | 0.23 | 0.03 |
| 0.60 | 0.68 | 0.56 | 0.28 | 0.32 | 0.39 | 0.11 | 0.35 | 0.35 | 0.20 |
| 0.65 | 0.78 | 0.76 | 0.37 | 0.38 | 0.72 | 0.16 | 0.41 | 0.40 | 0.59 |
| 0.70 | 0.81 | 0.83 | 0.45 | 0.45 | 0.84 | 0.24 | 0.42 | 0.43 | 0.79 |
| 0.75 | 0.78 | 0.82 | 0.53 | 0.52 | 0.88 | 0.27 | 0.32 | 0.49 | 0.86 |

| Pair | Mean ELF where the density is least |
| --- | --- |
| Sb–O | 0.40 |
| Au–O | 0.22 |
| Au–Au | 0.15 |
| Tl–Au | 0.17 |
| K–O | 0.03 |
| K–Sb | 0.02 |
| K–Tl | 0.02 |
| K–Au | 0.02 |
| K–K | 0.01 |

Its maxima above 0.6 that lie over 0.45 Å from every nucleus mark bonding pairs, lone pairs, or the closed outer shell of an anion or a cation. One this close to a heavy atom can lie inside its core. In a void with almost no density the function is unreliable. Those over 0.5 Å beyond the nearest atom's covalent radius aren't listed. This is the highest beside each site.

| Nearest site | ELF | Fractional position | Distance (Å) | Next nearest | Its distance (Å) |
| --- | --- | --- | --- | --- | --- |
| O9 | 0.89 | 0.946 0.982 0.425 | 0.62 | Au1 | 2.24 |
| O14 | 0.89 | 0.661 0.036 0.075 | 0.54 | Sb9 | 2.20 |
| O11 | 0.89 | 0.536 0.054 0.425 | 0.67 | Au2 | 2.26 |
| O4 | 0.89 | 0.071 0.982 0.075 | 0.66 | Sb1 | 2.26 |
| O33 | 0.89 | 0.607 0.661 0.400 | 0.61 | K4 | 2.29 |
| O15 | 0.89 | 0.893 0.643 0.400 | 0.60 | Sb7 | 2.30 |
| O28 | 0.89 | 0.696 0.661 0.112 | 0.61 | K4 | 2.20 |
| O6 | 0.88 | 0.589 0.125 0.600 | 0.63 | K1 | 2.03 |
| O22 | 0.88 | 0.018 0.679 0.138 | 0.63 | Sb10 | 2.39 |
| O7 | 0.88 | 0.161 0.464 0.888 | 0.62 | K5 | 2.00 |
| O1 | 0.88 | 0.536 0.125 0.875 | 0.58 | K2 | 1.99 |
| O31 | 0.88 | 0.821 0.125 0.912 | 0.61 | K2 | 2.15 |
| O13 | 0.88 | 0.196 0.089 0.888 | 0.57 | K8 | 2.02 |
| O23 | 0.88 | 0.893 0.375 0.400 | 0.61 | Sb3 | 2.33 |
| O26 | 0.88 | 0.000 0.375 0.088 | 0.59 | Sb2 | 2.27 |
| O17 | 0.88 | 0.286 0.125 0.625 | 0.59 | K1 | 1.98 |
| O8 | 0.88 | 0.500 0.786 0.888 | 0.57 | K8 | 2.03 |
| O29 | 0.88 | 0.625 0.464 0.612 | 0.62 | K3 | 2.00 |
| O19 | 0.88 | 0.875 0.750 0.900 | 0.62 | K5 | 2.09 |
| O27 | 0.88 | 0.214 0.982 0.412 | 0.60 | Sb11 | 2.25 |
| K6 | 0.88 | 0.036 0.893 0.662 | 0.65 | O5 | 2.24 |
| O32 | 0.88 | 0.214 0.786 0.888 | 0.61 | K8 | 1.99 |
| O24 | 0.88 | 0.286 0.429 0.625 | 0.60 | K1 | 1.95 |
| O12 | 0.88 | 0.946 0.089 0.625 | 0.62 | K6 | 1.96 |
| O25 | 0.88 | 0.536 0.429 0.875 | 0.60 | K2 | 1.96 |
| O34 | 0.88 | 0.357 0.036 0.125 | 0.59 | K7 | 2.16 |
| O3 | 0.88 | 0.554 0.321 0.412 | 0.57 | Sb3 | 2.24 |
| O10 | 0.88 | 0.661 0.321 0.088 | 0.59 | Sb6 | 2.22 |
| O5 | 0.88 | 0.964 0.804 0.600 | 0.63 | K6 | 2.06 |
| O16 | 0.88 | 0.268 0.357 0.125 | 0.60 | K7 | 2.19 |
| O30 | 0.88 | 0.250 0.804 0.612 | 0.63 | K6 | 1.99 |
| O36 | 0.88 | 0.625 0.750 0.600 | 0.63 | K3 | 2.06 |
| O20 | 0.88 | 0.857 0.464 0.875 | 0.57 | K5 | 2.01 |
| K8 | 0.88 | 0.321 0.911 0.838 | 0.65 | O13 | 2.14 |
| K5 | 0.88 | 0.000 0.554 0.838 | 0.64 | O7 | 2.17 |
| K3 | 0.88 | 0.714 0.536 0.662 | 0.66 | O29 | 2.17 |
| O35 | 0.88 | 0.232 0.696 0.400 | 0.58 | Tl2 | 2.19 |
| O21 | 0.88 | 0.179 0.357 0.375 | 0.63 | K7 | 2.15 |
| K2 | 0.88 | 0.625 0.232 0.838 | 0.65 | O1 | 2.13 |
| K1 | 0.88 | 0.393 0.143 0.725 | 0.70 | O17 | 2.40 |
| O2 | 0.88 | 0.321 0.696 0.100 | 0.59 | Tl2 | 2.23 |
| O18 | 0.88 | 0.911 0.464 0.612 | 0.66 | K3 | 1.97 |
| K4 | 0.88 | 0.768 0.536 0.250 | 0.68 | O28 | 2.58 |
| K7 | 0.88 | 0.268 0.196 0.250 | 0.69 | O16 | 2.50 |
| Au1 | 0.65 | 0.893 0.036 0.225 | 0.50 | O4 | 1.75 |
| Au2 | 0.65 | 0.679 0.929 0.225 | 0.49 | O14 | 1.75 |

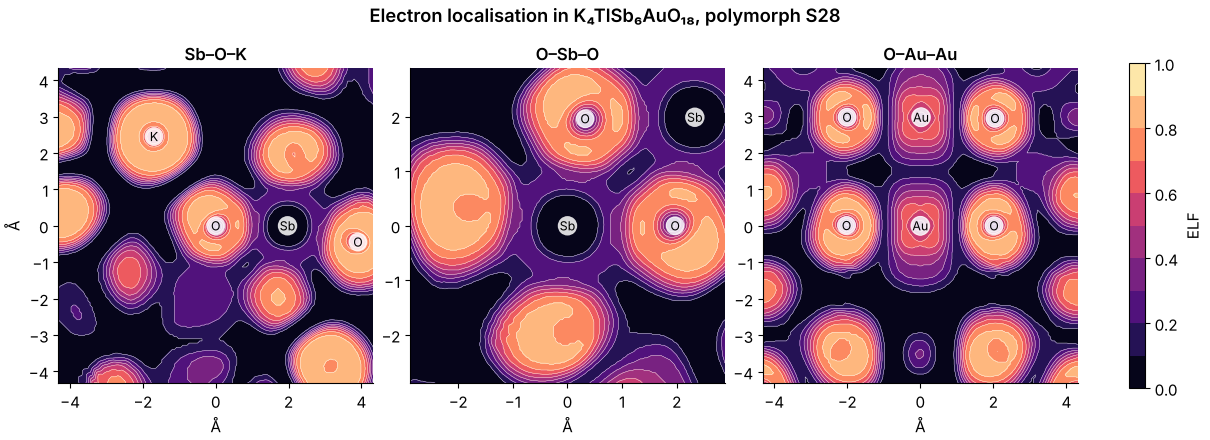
The electron localisation function of the valence electrons in planes through Sb–O–K, O–Sb–O and O–Au–Au. Atoms within 0.35 Å of a plane are labelled, and values inside their cores mean nothing. Any specks or ragged edges where the density is low are numerical noise.

VASP averages an electron's electrostatic energy in the smooth density over a small sphere round each nucleus. Between atoms of one element, a lower energy tends to bind the core electrons more tightly. It isn't a core level, which also feels exchange and correlation, and the true shape of the atom's own shells inside its sphere. So calculated core levels can split by more or less. These are VASP's values in eV, with the atoms in order of atomic number.

```
 average (electrostatic) potential at core
       1-119.9170       2-119.9182       3-119.9425       4-120.8840       5-119.9264
       6-120.0713       7-119.8331       8-119.8989       9-120.8933      10-119.9424
      11-120.9156      12-119.9494      13-119.9306      14-120.9103      15-119.8584
      16-119.8226      17-119.9168      18-119.8458      19-120.0953      20-119.8733
      21-119.8329      22-119.8301      23-119.8507      24-119.7577      25-119.7517
      26-119.8374      27-119.9077      28-119.8707      29-119.8810      30-119.9022
      31-120.0664      32-119.9152      33-119.8720      34-119.9129      35-119.9171
      36-120.0963      37 -81.3437      38 -81.4244      39 -81.3883      40 -81.3499
      41 -81.3653      42 -81.4887      43 -81.2842      44 -81.3579      45 -89.1602
      46 -89.0048      47 -89.1434      48 -89.3043      49 -89.0045      50 -89.0110
      51 -88.9973      52 -89.0375      53 -89.1791      54 -89.2735      55 -89.1605
      56 -89.0393      57 -95.0836      58 -95.2246      59 -53.8404      60 -53.8182
```

| Site | Energy at the core (eV) | Below the element's mean (eV) | Madelung potential of the Bader charges (V) | Of the nominal charges (V) |
| --- | --- | --- | --- | --- |
| K1 | -81.344 | -0.03 | -9.67 | -13.97 |
| K2 | -81.424 | +0.05 | -9.62 | -13.99 |
| K3 | -81.388 | +0.01 | -9.58 | -13.83 |
| K4 | -81.350 | -0.03 | -9.52 | -12.65 |
| K5 | -81.365 | -0.01 | -9.62 | -13.89 |
| K6 | -81.489 | +0.11 | -9.58 | -13.97 |
| K7 | -81.284 | -0.09 | -8.60 | -11.55 |
| K8 | -81.358 | -0.02 | -9.69 | -14.05 |
| Tl1 | -53.840 | +0.01 | -9.01 | -12.21 |
| Tl2 | -53.818 | -0.01 | -8.78 | -12.01 |
| Sb1 | -89.160 | +0.05 | -29.75 | -48.30 |
| Sb2 | -89.005 | -0.10 | -29.16 | -47.58 |
| Sb3 | -89.143 | +0.03 | -29.62 | -48.23 |
| Sb4 | -89.304 | +0.19 | -29.66 | -48.45 |
| Sb5 | -89.004 | -0.11 | -29.70 | -48.10 |
| Sb6 | -89.011 | -0.10 | -29.47 | -47.92 |
| Sb7 | -88.997 | -0.11 | -29.53 | -47.98 |
| Sb8 | -89.037 | -0.07 | -29.40 | -47.78 |
| Sb9 | -89.179 | +0.07 | -29.60 | -48.08 |
| Sb10 | -89.273 | +0.16 | -29.48 | -48.29 |
| Sb11 | -89.160 | +0.05 | -29.43 | -47.97 |
| Sb12 | -89.039 | -0.07 | -29.68 | -48.12 |
| Au1 | -95.084 | -0.07 | -7.15 | -12.97 |
| Au2 | -95.225 | +0.07 | -6.63 | -12.58 |
| O1 | -119.917 | -0.10 | +16.23 | +25.79 |
| O2 | -119.918 | -0.10 | +15.77 | +26.31 |
| O3 | -119.942 | -0.07 | +15.76 | +26.35 |
| O4 | -120.884 | +0.87 | +14.58 | +26.27 |
| O5 | -119.926 | -0.09 | +16.25 | +25.76 |
| O6 | -120.071 | +0.06 | +16.00 | +25.52 |
| O7 | -119.833 | -0.18 | +16.27 | +25.94 |
| O8 | -119.899 | -0.12 | +16.40 | +26.03 |
| O9 | -120.893 | +0.88 | +14.57 | +26.26 |
| O10 | -119.942 | -0.07 | +15.74 | +26.41 |
| O11 | -120.916 | +0.90 | +14.62 | +26.29 |
| O12 | -119.949 | -0.07 | +16.32 | +25.92 |
| O13 | -119.931 | -0.08 | +16.26 | +25.94 |
| O14 | -120.910 | +0.90 | +14.62 | +26.30 |
| O15 | -119.858 | -0.16 | +15.58 | +26.32 |
| O16 | -119.823 | -0.19 | +16.19 | +26.73 |
| O17 | -119.917 | -0.10 | +16.23 | +25.78 |
| O18 | -119.846 | -0.17 | +16.28 | +25.96 |
| O19 | -120.095 | +0.08 | +16.31 | +25.89 |
| O20 | -119.873 | -0.14 | +16.26 | +25.88 |
| O21 | -119.833 | -0.18 | +16.17 | +26.72 |
| O22 | -119.830 | -0.19 | +15.52 | +26.28 |
| O23 | -119.851 | -0.16 | +16.23 | +26.70 |
| O24 | -119.758 | -0.26 | +16.07 | +25.65 |
| O25 | -119.752 | -0.26 | +16.08 | +25.68 |
| O26 | -119.837 | -0.18 | +16.23 | +26.72 |
| O27 | -119.908 | -0.11 | +16.43 | +27.20 |
| O28 | -119.871 | -0.14 | +15.98 | +26.48 |
| O29 | -119.881 | -0.13 | +16.26 | +25.81 |
| O30 | -119.902 | -0.11 | +16.30 | +25.93 |
| O31 | -120.066 | +0.05 | +16.06 | +25.55 |
| O32 | -119.915 | -0.10 | +16.21 | +25.76 |
| O33 | -119.872 | -0.14 | +15.92 | +26.42 |
| O34 | -119.913 | -0.10 | +16.40 | +27.23 |
| O35 | -119.917 | -0.10 | +15.74 | +26.27 |
| O36 | -120.096 | +0.08 | +16.29 | +25.90 |

The Madelung potentials are Ewald sums over point charges at the other nuclei. A higher one binds electrons more tightly, but it leaves out the atom's own charge and the shapes of its neighbours, so it need not follow small shifts. Their energy, E = ½ Σ qV, is -15.55 eV per atom with the Bader charges and -41.05 with the nominal ones.

## Thermal expansion and heat capacity of polymorph S28

The phonons here are calculated in the learned interatomic potential that was used for the structure search.

A harmonic crystal doesn't expand. A real one does because its frequencies change with strain, so that straining it can lower the phonons' free energy at the cost of some elastic energy. Two routes are taken. The first expands to first order about the static structure, which gives every direction. The second finds the least of the free energy over several volumes, which also gives the bulk modulus against temperature, but it keeps the static shape of the cell at each volume. Neither includes the change of frequency that the phonons' own amplitudes bring.

### Polymorph S28

The structure (P1, 60 atoms) was taken from DFT and relaxed again in the learned potential, since phonons need a structure at rest in the forces that are used. Its volume went from 15.476 to 15.272 Å³ per atom, a change of −1.3%, and the furthest that an atom moved within the cell was 0.018 Å. The conventional cell is then a = 9.233, b = 9.259 and c = 12.734 Å, with α = 83.0°, β = 76.0° and γ = 60.2°.

The force constants come from moving each of the 60 atoms of the primitive cell by ±0.02 Å along three axes, in a supercell of 2700 atoms whose shortest repeat is 36.8 Å. On a mesh of 8×8×4 wave vectors, which avoids Γ, the frequencies reach 22.80 THz and average 10.72 THz. As interpolated, the lowest is imaginary, at 0.37i THz, and the 0.00% of the modes that are imaginary or under 0.1 THz are left out of every sum.

The softest interpolated modes were calculated again in supercells that hold their wave vectors, which are given in the conventional cell's reciprocal axes.

| q | Atoms in the supercell | Lowest mode as interpolated (THz) | Calculated directly (THz) |
| --- | --- | --- | --- |
| (0, 0, 1/2) | 120 | 0.54i | 0.62 |

The mesh's modes are spread as follows, per atom of the crystal. Each mode is divided among the elements by their shares of its kinetic energy.

| Frequency (THz) | All | O | K | Sb | Au | Tl |
| --- | --- | --- | --- | --- | --- | --- |
| 0.00 to 0.76 | 0.0051 | 0.0009 | 0.0005 | 0.0023 | 0.0006 | 0.0008 |
| 0.76 to 1.52 | 0.0917 | 0.0067 | 0.0042 | 0.0164 | 0.0098 | 0.0546 |
| 1.52 to 2.28 | 0.1376 | 0.0174 | 0.0195 | 0.0422 | 0.0256 | 0.0328 |
| 2.28 to 3.04 | 0.1665 | 0.0221 | 0.0437 | 0.0567 | 0.0359 | 0.0081 |
| 3.04 to 3.80 | 0.1618 | 0.0210 | 0.0755 | 0.0542 | 0.0092 | 0.0021 |
| 3.80 to 4.56 | 0.1482 | 0.0188 | 0.0735 | 0.0491 | 0.0059 | 0.0008 |
| 4.56 to 5.32 | 0.2026 | 0.0287 | 0.1130 | 0.0548 | 0.0058 | 0.0003 |
| 5.32 to 6.08 | 0.0695 | 0.0175 | 0.0237 | 0.0275 | 0.0007 | 0.0001 |
| 6.08 to 6.84 | 0.1414 | 0.1046 | 0.0118 | 0.0246 | 0.0003 | 0.0001 |
| 6.84 to 7.60 | 0.1391 | 0.0956 | 0.0144 | 0.0286 | 0.0004 | 0.0001 |
| 7.60 to 8.36 | 0.1603 | 0.1077 | 0.0132 | 0.0373 | 0.0020 | 0.0000 |
| 8.36 to 9.12 | 0.1332 | 0.0756 | 0.0041 | 0.0523 | 0.0012 | 0.0000 |
| 9.12 to 9.88 | 0.0552 | 0.0256 | 0.0007 | 0.0288 | 0.0001 | 0.0000 |
| 9.88 to 10.64 | 0.0921 | 0.0580 | 0.0006 | 0.0330 | 0.0004 | 0.0000 |
| 10.64 to 11.40 | 0.0423 | 0.0346 | 0.0003 | 0.0073 | 0.0002 | 0.0000 |
| 11.40 to 12.16 | 0.0533 | 0.0424 | 0.0002 | 0.0103 | 0.0004 | 0.0000 |
| 13.68 to 14.44 | 0.0193 | 0.0187 | 0.0000 | 0.0006 | 0.0000 | 0.0000 |
| 14.44 to 15.20 | 0.0879 | 0.0861 | 0.0000 | 0.0017 | 0.0001 | 0.0000 |
| 15.20 to 15.96 | 0.1091 | 0.1004 | 0.0001 | 0.0085 | 0.0001 | 0.0000 |
| 15.96 to 16.72 | 0.1758 | 0.1593 | 0.0002 | 0.0160 | 0.0002 | 0.0000 |
| 16.72 to 17.48 | 0.1316 | 0.1185 | 0.0001 | 0.0129 | 0.0001 | 0.0000 |
| 17.48 to 18.24 | 0.0900 | 0.0832 | 0.0000 | 0.0067 | 0.0001 | 0.0000 |
| 18.24 to 19.00 | 0.0867 | 0.0815 | 0.0000 | 0.0052 | 0.0000 | 0.0000 |
| 19.00 to 19.76 | 0.0604 | 0.0556 | 0.0000 | 0.0048 | 0.0000 | 0.0000 |
| 19.76 to 20.52 | 0.2439 | 0.2338 | 0.0004 | 0.0097 | 0.0000 | 0.0000 |
| 20.52 to 21.28 | 0.1283 | 0.1205 | 0.0001 | 0.0076 | 0.0000 | 0.0000 |
| 21.28 to 22.04 | 0.0337 | 0.0329 | 0.0000 | 0.0004 | 0.0004 | 0.0000 |
| 22.04 to 22.80 | 0.0333 | 0.0323 | 0.0000 | 0.0006 | 0.0004 | 0.0000 |

#### Heat capacity and entropy

With x = hν/kT, a mode adds k·x²eˣ/(eˣ − 1)² to the heat capacity, k[x/(eˣ − 1) − ln(1 − e⁻ˣ)] to the entropy, and hν/2 + kT ln(1 − e⁻ˣ) to the free energy. These are averaged over the mesh, and given per atom. The mean square frequency is 159.28 THz², which corresponds to a Debye temperature of (h/k)·√(5⟨ν²⟩/3) = 782 K.

| T (K) | Free energy (meV) | Energy (meV) | Entropy (k) | Cv (k) | Cv (J/(g K)) |
| --- | --- | --- | --- | --- | --- |
| 0 | 66.51 | 66.51 | 0.0000 | 0.0000 | 0.0000 |
| 30 | 66.44 | 66.69 | 0.0982 | 0.2188 | 0.0346 |
| 40 | 66.32 | 66.93 | 0.1790 | 0.3499 | 0.0554 |
| 50 | 66.12 | 67.29 | 0.2713 | 0.4813 | 0.0762 |
| 75 | 65.27 | 68.67 | 0.5255 | 0.7862 | 0.1244 |
| 100 | 63.85 | 70.65 | 0.7883 | 1.0462 | 0.1655 |
| 125 | 61.88 | 73.15 | 1.0464 | 1.2710 | 0.2011 |
| 150 | 59.35 | 76.11 | 1.2962 | 1.4716 | 0.2329 |
| 200 | 52.74 | 83.21 | 1.7682 | 1.8130 | 0.2869 |
| 250 | 44.17 | 91.62 | 2.2026 | 2.0778 | 0.3288 |
| 300 | 33.81 | 101.02 | 2.5998 | 2.2760 | 0.3602 |
| 350 | 21.82 | 111.16 | 2.9623 | 2.4231 | 0.3834 |
| 400 | 8.33 | 121.85 | 3.2934 | 2.5329 | 0.4008 |
| 450 | −6.52 | 132.95 | 3.5967 | 2.6158 | 0.4139 |
| 500 | −22.63 | 144.36 | 3.8757 | 2.6794 | 0.4240 |
| 600 | −58.22 | 167.86 | 4.3727 | 2.7683 | 0.4381 |
| 700 | −97.81 | 191.98 | 4.8041 | 2.8255 | 0.4471 |
| 800 | −140.87 | 216.51 | 5.1840 | 2.8642 | 0.4532 |
| 900 | −187.03 | 241.31 | 5.5231 | 2.8915 | 0.4575 |
| 1000 | −235.97 | 266.32 | 5.8288 | 2.9113 | 0.4607 |

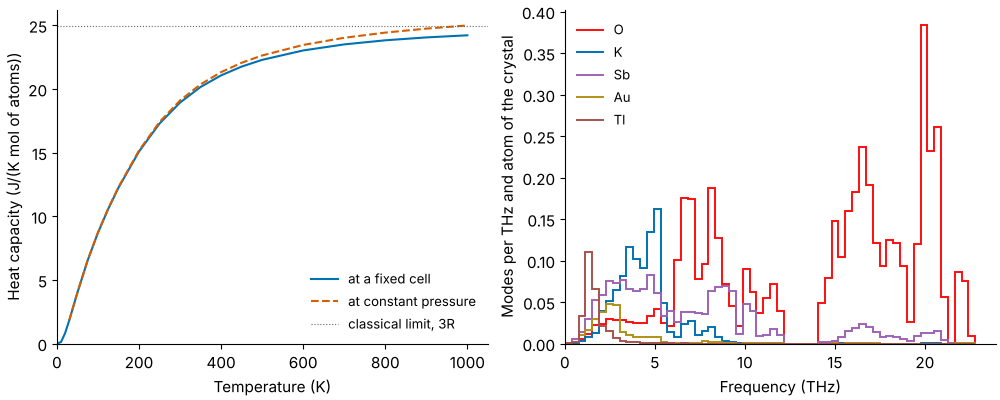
The lattice's heat capacity in S28 (left), and the density of the phonons from which it comes, divided among the elements by their shares of each mode's kinetic energy (right).

#### Stiffness

The cell was strained by ±0.6% in each of the six Voigt directions, with shears as engineering strains, and its atoms were relaxed each time. x, y and z are the Cartesian axes in which the conventional cell's unit vectors are a = (1.000, 0.000, 0.000), b = (0.497, 0.868, 0.000), c = (0.242, 0.001, 0.970). Stresses are in GPa, and positive in tension.

| Strain | xx | yy | zz | yz | xz | xy | Energy (meV/atom) | Largest shift (Å) |
| --- | --- | --- | --- | --- | --- | --- | --- | --- |
| +xx | 1.051 | 0.516 | 0.177 | 0.002 | 0.016 | −0.006 | 0.302 | 0.014 |
| −xx | −1.064 | −0.531 | −0.186 | −0.002 | −0.017 | 0.005 | 0.304 | 0.013 |
| +yy | 0.516 | 1.067 | 0.172 | −0.002 | −0.016 | −0.001 | 0.306 | 0.014 |
| −yy | −0.531 | −1.079 | −0.180 | 0.003 | 0.016 | 0.000 | 0.308 | 0.014 |
| +zz | 0.173 | 0.168 | 0.742 | 0.000 | 0.000 | 0.005 | 0.215 | 0.016 |
| −zz | −0.191 | −0.185 | −0.775 | 0.001 | 0.001 | −0.006 | 0.220 | 0.015 |
| +yz | 0.002 | −0.003 | −0.003 | 0.108 | 0.013 | −0.012 | 0.031 | 0.013 |
| −yz | −0.002 | 0.002 | −0.001 | −0.108 | −0.013 | 0.011 | 0.031 | 0.013 |
| +xz | 0.016 | −0.017 | −0.004 | 0.013 | 0.131 | −0.002 | 0.038 | 0.011 |
| −xz | −0.017 | 0.015 | −0.002 | −0.013 | −0.131 | 0.002 | 0.038 | 0.011 |
| +xy | −0.005 | 0.000 | 0.005 | −0.011 | −0.002 | 0.268 | 0.077 | 0.009 |
| −xy | 0.007 | 0.001 | −0.005 | 0.012 | 0.002 | −0.269 | 0.077 | 0.009 |

Each column of the stiffness is the difference between two such stresses over 0.012. So C₁₁ = (1.051 − (−1.064))/0.012 = 176.2 GPa. Making the matrix symmetric and giving it the relaxed structure's symmetry changes no entry by more than 0.1 GPa.

| C (GPa) | xx | yy | zz | yz | xz | xy |
| --- | --- | --- | --- | --- | --- | --- |
| xx | 176.2 | 87.3 | 30.3 | 0.3 | 2.7 | −0.9 |
| yy | 87.3 | 178.8 | 29.4 | −0.4 | −2.7 | −0.1 |
| zz | 30.3 | 29.4 | 126.4 | −0.1 | −0.1 | 0.9 |
| yz | 0.3 | −0.4 | −0.1 | 18.0 | 2.2 | −1.9 |
| xz | 2.7 | −2.7 | −0.1 | 2.2 | 21.9 | −0.3 |
| xy | −0.9 | −0.1 | 0.9 | −1.9 | −0.3 | 44.7 |

Its least eigenvalue is 16.9 GPa, so it resists every strain. Its inverse is the compliance S, and one over the sum of S's upper left nine entries is the static bulk modulus under even pressure, 79.6 GPa.

#### Grüneisen parameters

The force constants were calculated again in each of the twelve strained cells. A mode with eigenvector e and angular frequency ω then has γᵢ = −⟨e|∂D/∂εᵢ|e⟩/(2ω²) = −∂ln ω/∂εᵢ, where D is the dynamical matrix, and its volume parameter is the mean of γ along x, y and z. The optical modes at Γ are these. Modes within 0.005 THz share their mean. No separate long-range electric term is added to the phonons, so the splitting of longitudinal from transverse optical modes is missing at Γ and rough near it.

| Mode | THz | Mostly | γ xx | γ yy | γ zz | γ volume |
| --- | --- | --- | --- | --- | --- | --- |
| 4 | 1.17 | Sb 61% | 2.05 | 1.99 | 4.09 | 2.71 |
| 5 | 1.20 | Tl 83% | 0.91 | 1.12 | 2.18 | 1.40 |
| 6 | 1.24 | Sb 57% | 2.67 | 2.23 | 4.84 | 3.25 |
| 7 | 1.38 | Tl 77% | 0.48 | 2.00 | 1.57 | 1.35 |
| 8 | 1.56 | Tl 72% | 2.27 | 1.69 | 5.82 | 3.26 |
| 9 | 1.65 | Tl 78% | 2.12 | 0.95 | 3.18 | 2.08 |
| 10 | 1.72 | Tl 72% | 2.33 | 1.12 | 3.16 | 2.20 |
| 11 | 1.78 | Tl 65% | 2.09 | 1.63 | 4.54 | 2.76 |
| 12 | 2.07 | K 56% | 3.85 | 2.32 | 3.10 | 3.09 |
| 13 | 2.17 | Au 74% | 0.50 | 0.75 | 0.92 | 0.72 |
| 14 | 2.27 | Au 69% | 0.48 | 0.91 | 0.78 | 0.72 |
| 15 | 2.38 | K 36% | 1.07 | 1.24 | 3.01 | 1.78 |
| 16 | 2.45 | Au 40% | 2.07 | 1.35 | 2.15 | 1.86 |
| 17 | 2.51 | K 36% | 1.07 | 0.71 | 2.60 | 1.46 |
| 18 | 2.63 | K 45% | 0.76 | 0.97 | 2.53 | 1.42 |
| 19 | 2.74 | Au 34% | 1.14 | 0.80 | 1.34 | 1.10 |
| 20 | 2.84 | K 54% | 2.32 | 2.41 | 3.56 | 2.77 |
| 21 | 2.90 | Sb 34% | 1.52 | 1.13 | 1.52 | 1.39 |
| 22 | 2.95 | K 42% | 0.80 | 0.80 | 1.67 | 1.09 |
| 23 | 3.02 | K 42% | 1.07 | 0.79 | 0.98 | 0.95 |
| 24 | 3.17 | Sb 51% | 0.36 | 0.77 | 1.23 | 0.79 |
| 25 | 3.26 | Sb 36% | 1.18 | 0.87 | 1.30 | 1.12 |
| 26 | 3.31 | Sb 44% | 0.94 | 0.87 | 1.93 | 1.24 |
| 27 | 3.44 | Sb 66% | −0.11 | −0.13 | 0.60 | 0.12 |
| 28 | 3.46 | Sb 85% | −0.67 | −0.69 | 0.18 | −0.39 |
| 29 | 3.49 | Sb 71% | −0.41 | −0.32 | 0.44 | −0.10 |
| 30 | 3.49 | Sb 81% | −0.41 | −0.32 | 0.44 | −0.10 |
| 31 | 3.54 | Sb 77% | −0.31 | −0.39 | 0.51 | −0.07 |
| 32 | 3.61 | K 47% | 0.91 | 1.26 | 1.55 | 1.24 |
| 33 | 3.77 | K 71% | 1.52 | 1.51 | 2.66 | 1.90 |
| 34 | 3.85 | K 76% | 1.49 | 1.50 | 2.92 | 1.97 |
| 35 | 3.88 | K 77% | 1.57 | 1.72 | 2.56 | 1.95 |
| 36 | 3.91 | K 77% | 1.60 | 1.68 | 2.80 | 2.03 |
| 37 | 3.97 | K 65% | 1.17 | 1.52 | 2.19 | 1.63 |
| 38 | 4.02 | K 81% | 1.47 | 1.06 | 2.77 | 1.77 |
| 39 | 4.05 | K 73% | 1.25 | 1.49 | 2.39 | 1.71 |
| 40 | 4.22 | K 51% | 1.07 | 1.25 | 2.25 | 1.52 |
| 41 | 4.28 | Au 35% | 0.55 | 0.59 | 0.34 | 0.50 |
| 42 | 4.37 | K 65% | 1.40 | 1.46 | 1.60 | 1.49 |
| 43 | 4.58 | K 70% | 1.28 | 1.68 | 1.22 | 1.39 |
| 44 | 4.66 | K 59% | 1.27 | 1.49 | 1.61 | 1.46 |
| 45 | 4.85 | Sb 46% | 1.02 | 1.28 | 1.58 | 1.29 |
| 46 | 4.88 | Sb 47% | 0.85 | 1.25 | 1.77 | 1.29 |
| 47 | 4.91 | K 48% | 1.37 | 1.46 | 1.62 | 1.48 |
| 48 | 4.94 | Sb 52% | 1.03 | 0.86 | 1.67 | 1.18 |
| 49 | 4.96 | K 60% | 1.39 | 1.62 | 2.59 | 1.87 |
| 50 | 4.99 | K 59% | 1.49 | 1.54 | 2.58 | 1.87 |
| 51 | 5.03 | K 64% | 2.11 | 1.44 | 2.67 | 2.07 |
| 52 | 5.12 | K 78% | 1.39 | 1.94 | 2.37 | 1.90 |
| 53 | 5.16 | K 85% | 2.07 | 1.12 | 2.02 | 1.73 |
| 54 | 5.21 | K 56% | 1.32 | 1.55 | 2.02 | 1.63 |
| 55 | 5.43 | K 53% | 1.60 | 1.42 | 2.64 | 1.89 |
| 56 | 5.86 | Sb 56% | 1.24 | 0.62 | 0.53 | 0.80 |
| 57 | 5.92 | O 44% | 0.53 | 1.52 | 0.54 | 0.87 |
| 58 | 5.99 | Sb 52% | 0.91 | 1.01 | 0.67 | 0.87 |
| 59 | 6.05 | O 46% | 0.93 | 0.77 | 0.50 | 0.73 |
| 60 | 6.06 | O 52% | 0.62 | 1.41 | 0.55 | 0.86 |
| 61 | 6.07 | Sb 44% | 1.42 | 0.76 | 0.61 | 0.93 |
| 62 | 6.16 | O 50% | 0.71 | 1.03 | 0.63 | 0.79 |
| 63 | 6.25 | O 60% | 1.19 | 0.48 | 0.67 | 0.78 |
| 64 | 6.43 | O 75% | 0.85 | 0.86 | 0.52 | 0.75 |
| 65 | 6.49 | O 81% | 0.76 | 0.94 | 0.45 | 0.72 |
| 66 | 6.51 | O 71% | 0.82 | 0.79 | 0.63 | 0.75 |
| 67 | 6.59 | O 84% | 0.70 | 0.88 | 0.68 | 0.75 |
| 68 | 6.65 | O 81% | 0.79 | 0.99 | 0.64 | 0.81 |
| 69 | 6.79 | O 76% | 0.80 | 1.02 | 0.79 | 0.87 |
| 70 | 6.86 | O 46% | 0.78 | 0.84 | 1.46 | 1.03 |
| 71 | 7.02 | O 80% | 0.94 | 0.98 | 0.86 | 0.93 |
| 72 | 7.07 | O 79% | 0.96 | 1.11 | 0.89 | 0.99 |
| 73 | 7.13 | O 74% | 0.86 | 1.09 | 1.01 | 0.99 |
| 74 | 7.17 | O 72% | 1.03 | 1.11 | 1.00 | 1.05 |
| 75 | 7.21 | O 70% | 1.01 | 1.01 | 0.89 | 0.97 |
| 76 | 7.26 | O 67% | 1.13 | 1.03 | 1.06 | 1.08 |
| 77 | 7.64 | O 89% | 0.98 | 1.04 | 0.43 | 0.82 |
| 78 | 7.80 | O 75% | 1.02 | 1.01 | 0.82 | 0.95 |
| 79 | 7.92 | O 67% | 0.81 | 1.09 | 1.27 | 1.06 |
| 80 | 7.99 | O 85% | 0.79 | 0.88 | 0.41 | 0.69 |
| 81 | 8.09 | O 72% | 0.91 | 0.91 | 0.84 | 0.89 |
| 82 | 8.16 | O 87% | 0.99 | 1.04 | 1.04 | 1.02 |
| 83 | 8.31 | O 49% | 1.08 | 1.26 | 0.74 | 1.03 |
| 84 | 8.37 | O 51% | 0.94 | 1.14 | 0.55 | 0.88 |
| 85 | 8.51 | O 68% | 1.19 | 1.01 | 0.70 | 0.97 |
| 86 | 8.54 | O 62% | 1.20 | 1.03 | 0.57 | 0.93 |
| 87 | 8.59 | O 54% | 1.17 | 1.05 | 0.57 | 0.93 |
| 88 | 8.63 | O 54% | 1.13 | 0.87 | 0.48 | 0.83 |
| 89 | 9.12 | Sb 75% | 0.71 | 0.66 | 0.19 | 0.52 |
| 90 | 9.20 | Sb 79% | 0.62 | 0.62 | 0.16 | 0.47 |
| 91 | 9.24 | Sb 52% | 0.43 | 0.53 | 0.26 | 0.41 |
| 92 | 9.29 | Sb 51% | 0.38 | 0.46 | 0.21 | 0.35 |
| 93 | 9.45 | O 65% | 0.43 | 0.40 | 0.31 | 0.38 |
| 94 | 9.46 | O 67% | 0.34 | 0.41 | 0.28 | 0.34 |
| 95 | 9.53 | O 59% | 0.46 | 0.53 | 0.36 | 0.45 |
| 96 | 9.55 | O 63% | 0.45 | 0.46 | 0.34 | 0.42 |
| 97 | 9.57 | O 58% | 0.46 | 0.46 | 0.32 | 0.41 |
| 98 | 9.59 | O 60% | 0.40 | 0.46 | 0.32 | 0.40 |
| 99 | 9.62 | O 69% | 0.54 | 0.32 | 0.36 | 0.41 |
| 100 | 9.63 | O 68% | 0.48 | 0.36 | 0.33 | 0.39 |
| 101 | 9.84 | O 62% | 0.57 | 0.68 | 0.57 | 0.60 |
| 102 | 9.92 | O 74% | 0.56 | 0.54 | 0.52 | 0.54 |
| 103 | 9.96 | O 75% | 0.47 | 0.65 | 0.53 | 0.55 |
| 104 | 10.03 | O 78% | 0.70 | 0.39 | 0.51 | 0.53 |
| 105 | 11.50 | O 80% | 0.59 | 0.64 | 0.38 | 0.54 |
| 106 | 11.65 | O 81% | 0.58 | 0.56 | 0.40 | 0.51 |
| 107 | 11.84 | O 74% | 0.61 | 0.62 | 0.40 | 0.55 |
| 108 | 11.96 | O 78% | 0.60 | 0.55 | 0.47 | 0.54 |
| 109 | 14.09 | O 97% | 1.74 | 1.45 | 0.55 | 1.25 |
| 110 | 14.38 | O 99% | 1.64 | 1.68 | 0.31 | 1.21 |
| 111 | 14.52 | O 98% | 1.61 | 1.51 | 0.18 | 1.10 |
| 112 | 14.73 | O 99% | 1.55 | 1.62 | 0.38 | 1.18 |
| 113 | 14.89 | O 99% | 1.56 | 1.56 | 0.33 | 1.15 |
| 114 | 14.93 | O 99% | 1.45 | 1.66 | 0.31 | 1.14 |
| 115 | 15.06 | O 98% | 1.42 | 1.50 | 0.31 | 1.08 |
| 116 | 15.14 | O 96% | 1.46 | 1.35 | 0.46 | 1.09 |
| 117 | 15.28 | O 92% | 1.17 | 1.51 | 0.49 | 1.06 |
| 118 | 15.44 | O 92% | 1.35 | 1.23 | 0.48 | 1.02 |
| 119 | 15.54 | O 91% | 1.18 | 1.48 | 0.60 | 1.09 |
| 120 | 15.62 | O 91% | 1.32 | 1.24 | 0.52 | 1.03 |
| 121 | 15.98 | O 89% | 1.52 | 1.11 | 0.40 | 1.01 |
| 122 | 16.20 | O 85% | 1.16 | 1.52 | 0.40 | 1.03 |
| 123 | 16.23 | O 88% | 1.32 | 1.29 | 0.50 | 1.04 |
| 124 | 16.27 | O 88% | 1.68 | 1.00 | 0.61 | 1.10 |
| 125 | 16.35 | O 88% | 1.17 | 1.35 | 0.40 | 0.97 |
| 126 | 16.43 | O 87% | 1.24 | 1.30 | 0.39 | 0.98 |
| 127 | 16.48 | O 89% | 1.11 | 1.39 | 0.43 | 0.98 |
| 128 | 16.52 | O 90% | 1.37 | 1.24 | 0.42 | 1.01 |
| 129 | 16.55 | O 89% | 1.36 | 1.33 | 0.43 | 1.04 |
| 130 | 16.61 | O 91% | 1.12 | 1.45 | 0.46 | 1.01 |
| 131 | 16.67 | O 88% | 1.32 | 1.17 | 0.44 | 0.98 |
| 132 | 16.76 | O 90% | 1.37 | 1.14 | 0.51 | 1.01 |
| 133 | 16.78 | O 92% | 1.10 | 1.32 | 0.52 | 0.98 |
| 134 | 16.83 | O 90% | 1.17 | 1.23 | 0.42 | 0.94 |
| 135 | 16.90 | O 89% | 0.98 | 1.40 | 0.56 | 0.98 |
| 136 | 16.94 | O 91% | 1.17 | 1.29 | 0.44 | 0.97 |
| 137 | 17.09 | O 87% | 1.13 | 1.19 | 0.31 | 0.88 |
| 138 | 17.14 | O 90% | 1.03 | 1.46 | 0.45 | 0.98 |
| 139 | 17.19 | O 88% | 1.41 | 1.01 | 0.40 | 0.94 |
| 140 | 17.39 | O 89% | 1.39 | 1.00 | 0.39 | 0.92 |
| 141 | 17.45 | O 92% | 1.22 | 1.19 | 0.11 | 0.84 |
| 142 | 17.64 | O 89% | 1.04 | 1.19 | 0.22 | 0.82 |
| 143 | 17.81 | O 97% | 1.17 | 1.02 | 0.18 | 0.79 |
| 144 | 17.87 | O 97% | 1.14 | 1.29 | 0.21 | 0.88 |
| 145 | 17.90 | O 98% | 1.22 | 1.01 | 0.24 | 0.82 |
| 146 | 17.97 | O 99% | 1.22 | 1.06 | 0.17 | 0.82 |
| 147 | 18.08 | O 97% | 0.96 | 1.21 | 0.19 | 0.78 |
| 148 | 18.15 | O 98% | 0.99 | 1.26 | 0.31 | 0.86 |
| 149 | 18.27 | O 88% | 0.98 | 1.18 | 0.19 | 0.78 |
| 150 | 18.83 | O 95% | 1.08 | 1.12 | 0.16 | 0.79 |
| 151 | 18.97 | O 95% | 1.16 | 1.21 | 0.25 | 0.87 |
| 152 | 19.70 | O 94% | 0.57 | 0.73 | 0.35 | 0.55 |
| 153 | 19.77 | O 96% | 0.52 | 0.57 | 0.39 | 0.50 |
| 154 | 19.78 | O 96% | 0.47 | 0.69 | 0.47 | 0.54 |
| 155 | 19.82 | O 97% | 0.50 | 0.54 | 0.47 | 0.50 |
| 156 | 19.83 | O 97% | 0.47 | 0.67 | 0.40 | 0.51 |
| 157 | 19.90 | O 97% | 0.50 | 0.53 | 0.51 | 0.51 |
| 158 | 19.95 | O 97% | 0.53 | 0.68 | 0.54 | 0.58 |
| 159 | 19.95 | O 96% | 0.53 | 0.68 | 0.54 | 0.58 |
| 160 | 19.98 | O 97% | 0.62 | 0.49 | 0.54 | 0.55 |
| 161 | 20.04 | O 96% | 0.68 | 0.63 | 0.55 | 0.62 |
| 162 | 20.08 | O 97% | 0.49 | 0.71 | 0.57 | 0.59 |
| 163 | 20.12 | O 96% | 0.68 | 0.58 | 0.52 | 0.60 |
| 164 | 20.19 | O 96% | 0.58 | 0.54 | 0.54 | 0.55 |
| 165 | 20.28 | O 96% | 0.70 | 0.49 | 0.56 | 0.58 |
| 166 | 20.34 | O 90% | 0.86 | 0.74 | 0.40 | 0.66 |
| 167 | 20.43 | O 94% | 0.94 | 0.80 | 0.37 | 0.70 |
| 168 | 20.49 | O 93% | 0.91 | 0.89 | 0.35 | 0.72 |
| 169 | 20.53 | O 93% | 0.93 | 0.94 | 0.35 | 0.74 |
| 170 | 20.60 | O 96% | 0.92 | 0.80 | 0.43 | 0.72 |
| 171 | 20.66 | O 93% | 0.85 | 0.81 | 0.34 | 0.67 |
| 172 | 20.69 | O 94% | 0.89 | 0.88 | 0.36 | 0.71 |
| 173 | 20.76 | O 97% | 1.09 | 0.85 | 0.29 | 0.74 |
| 174 | 20.79 | O 93% | 0.98 | 0.79 | 0.32 | 0.70 |
| 175 | 20.84 | O 93% | 0.82 | 0.99 | 0.33 | 0.71 |
| 176 | 20.93 | O 94% | 1.02 | 0.92 | 0.40 | 0.78 |
| 177 | 21.70 | O 99% | 0.31 | 0.20 | 1.01 | 0.51 |
| 178 | 21.77 | O 97% | 0.32 | 0.21 | 1.02 | 0.52 |
| 179 | 22.26 | O 97% | 0.27 | 0.31 | 0.97 | 0.52 |
| 180 | 22.35 | O 97% | 0.33 | 0.36 | 0.92 | 0.54 |

Over the whole mesh, with the branches numbered by frequency at each wave vector:

| Branch | Range (THz) | Mean γ | Its standard deviation | Heat capacity at 300 K (k) | Mostly |
| --- | --- | --- | --- | --- | --- |
| 1 | 0.37i to 1.14 | 1.96 | 5.11 | 0.990 | Tl 46% |
| 2 | 0.33 to 1.20 | 1.19 | 0.54 | 0.998 | Tl 54% |
| 3 | 0.44 to 1.33 | 1.56 | 0.53 | 0.997 | Tl 57% |
| 4 | 0.97 to 1.45 | 1.70 | 0.56 | 0.996 | Tl 56% |
| 5 | 1.18 to 1.47 | 2.49 | 0.80 | 0.996 | Tl 68% |
| 6 | 1.26 to 1.60 | 2.03 | 0.80 | 0.995 | Tl 59% |
| 7 | 1.40 to 1.64 | 1.54 | 0.60 | 0.995 | Tl 49% |
| 8 | 1.52 to 1.76 | 1.23 | 0.84 | 0.994 | Tl 42% |
| 9 | 1.65 to 1.88 | 0.85 | 0.89 | 0.993 | Sb 36% |
| 10 | 1.73 to 2.00 | 0.76 | 0.67 | 0.993 | Sb 33% |
| 11 | 1.79 to 2.09 | 1.06 | 0.86 | 0.992 | Sb 38% |
| 12 | 1.93 to 2.18 | 1.47 | 0.85 | 0.991 | Sb 29% |
| 13 | 1.99 to 2.26 | 1.25 | 0.57 | 0.990 | Sb 30% |
| 14 | 2.07 to 2.35 | 1.29 | 0.60 | 0.990 | Sb 35% |
| 15 | 2.14 to 2.42 | 1.07 | 0.40 | 0.989 | Sb 38% |
| 16 | 2.27 to 2.50 | 1.13 | 0.41 | 0.988 | Sb 34% |
| 17 | 2.36 to 2.58 | 1.40 | 0.44 | 0.987 | Sb 33% |
| 18 | 2.43 to 2.67 | 1.38 | 0.48 | 0.986 | Sb 33% |
| 19 | 2.49 to 2.75 | 1.38 | 0.61 | 0.986 | Sb 35% |
| 20 | 2.57 to 2.84 | 1.31 | 0.46 | 0.985 | Sb 38% |
| 21 | 2.71 to 2.88 | 1.37 | 0.60 | 0.984 | Sb 35% |
| 22 | 2.79 to 2.95 | 1.81 | 0.85 | 0.983 | K 36% |
| 23 | 2.85 to 3.06 | 1.11 | 0.44 | 0.982 | Au 31% |
| 24 | 2.89 to 3.17 | 1.04 | 0.35 | 0.981 | Sb 36% |
| 25 | 2.92 to 3.25 | 1.06 | 0.33 | 0.980 | Sb 40% |
| 26 | 3.01 to 3.38 | 1.12 | 0.34 | 0.979 | K 39% |
| 27 | 3.10 to 3.41 | 1.09 | 0.38 | 0.978 | Sb 40% |
| 28 | 3.17 to 3.45 | 1.15 | 0.37 | 0.977 | K 43% |
| 29 | 3.29 to 3.53 | 1.17 | 0.33 | 0.976 | K 45% |
| 30 | 3.38 to 3.62 | 1.21 | 0.35 | 0.975 | K 47% |
| 31 | 3.47 to 3.66 | 1.27 | 0.23 | 0.973 | K 49% |
| 32 | 3.58 to 3.72 | 1.36 | 0.21 | 0.972 | K 55% |
| 33 | 3.65 to 3.86 | 1.49 | 0.16 | 0.971 | K 58% |
| 34 | 3.71 to 3.95 | 1.44 | 0.19 | 0.970 | K 56% |
| 35 | 3.76 to 4.02 | 1.42 | 0.19 | 0.969 | K 57% |
| 36 | 3.84 to 4.05 | 1.38 | 0.21 | 0.968 | K 54% |
| 37 | 3.91 to 4.12 | 1.27 | 0.22 | 0.967 | K 47% |
| 38 | 3.99 to 4.22 | 1.35 | 0.28 | 0.965 | K 47% |
| 39 | 4.05 to 4.31 | 1.38 | 0.30 | 0.963 | K 47% |
| 40 | 4.17 to 4.38 | 1.30 | 0.33 | 0.962 | K 44% |
| 41 | 4.24 to 4.47 | 1.35 | 0.34 | 0.960 | K 47% |
| 42 | 4.33 to 4.57 | 1.42 | 0.26 | 0.959 | K 54% |
| 43 | 4.38 to 4.62 | 1.41 | 0.22 | 0.957 | K 56% |
| 44 | 4.52 to 4.76 | 1.33 | 0.19 | 0.956 | K 49% |
| 45 | 4.58 to 4.85 | 1.24 | 0.29 | 0.954 | Sb 42% |
| 46 | 4.64 to 4.89 | 1.45 | 0.22 | 0.953 | K 48% |
| 47 | 4.72 to 4.93 | 1.60 | 0.21 | 0.952 | K 54% |
| 48 | 4.79 to 4.97 | 1.56 | 0.20 | 0.951 | K 56% |
| 49 | 4.82 to 4.99 | 1.62 | 0.22 | 0.950 | K 57% |
| 50 | 4.93 to 5.05 | 1.68 | 0.24 | 0.948 | K 60% |
| 51 | 5.01 to 5.10 | 1.67 | 0.18 | 0.947 | K 56% |
| 52 | 5.07 to 5.16 | 1.71 | 0.11 | 0.946 | K 60% |
| 53 | 5.12 to 5.23 | 1.63 | 0.12 | 0.945 | K 61% |
| 54 | 5.19 to 5.27 | 1.61 | 0.13 | 0.944 | K 62% |
| 55 | 5.22 to 5.82 | 1.66 | 0.19 | 0.941 | K 55% |
| 56 | 5.28 to 5.92 | 1.50 | 0.25 | 0.939 | K 51% |
| 57 | 5.35 to 5.96 | 1.39 | 0.27 | 0.937 | K 39% |
| 58 | 5.42 to 6.01 | 1.00 | 0.33 | 0.933 | Sb 51% |
| 59 | 5.50 to 6.09 | 0.96 | 0.25 | 0.930 | Sb 49% |
| 60 | 6.06 to 6.40 | 0.65 | 0.08 | 0.920 | O 74% |
| 61 | 6.15 to 6.47 | 0.73 | 0.06 | 0.917 | O 76% |
| 62 | 6.19 to 6.50 | 0.74 | 0.05 | 0.917 | O 77% |
| 63 | 6.29 to 6.57 | 0.74 | 0.08 | 0.915 | O 76% |
| 64 | 6.40 to 6.61 | 0.80 | 0.07 | 0.914 | O 75% |
| 65 | 6.49 to 6.72 | 0.80 | 0.05 | 0.912 | O 76% |
| 66 | 6.53 to 6.78 | 0.84 | 0.07 | 0.910 | O 72% |
| 67 | 6.59 to 6.87 | 0.83 | 0.05 | 0.908 | O 72% |
| 68 | 6.65 to 6.92 | 0.93 | 0.09 | 0.906 | O 65% |
| 69 | 6.76 to 6.96 | 0.88 | 0.05 | 0.904 | O 75% |
| 70 | 6.86 to 7.02 | 0.92 | 0.06 | 0.903 | O 73% |
| 71 | 6.95 to 7.17 | 0.91 | 0.05 | 0.900 | O 73% |
| 72 | 7.02 to 7.21 | 0.93 | 0.06 | 0.899 | O 74% |
| 73 | 7.09 to 7.50 | 0.93 | 0.06 | 0.896 | O 66% |
| 74 | 7.14 to 7.55 | 0.95 | 0.08 | 0.894 | O 59% |
| 75 | 7.21 to 7.66 | 0.89 | 0.07 | 0.890 | O 64% |
| 76 | 7.27 to 7.80 | 0.89 | 0.09 | 0.888 | O 57% |
| 77 | 7.56 to 7.88 | 0.85 | 0.05 | 0.883 | O 68% |
| 78 | 7.71 to 7.94 | 0.96 | 0.13 | 0.880 | O 61% |
| 79 | 7.84 to 7.98 | 0.90 | 0.05 | 0.876 | O 69% |
| 80 | 7.95 to 8.07 | 0.82 | 0.05 | 0.874 | O 74% |
| 81 | 7.98 to 8.11 | 0.86 | 0.05 | 0.873 | O 72% |
| 82 | 8.09 to 8.24 | 0.87 | 0.07 | 0.870 | O 73% |
| 83 | 8.13 to 8.30 | 0.88 | 0.07 | 0.868 | O 66% |
| 84 | 8.18 to 8.38 | 0.85 | 0.05 | 0.866 | O 67% |
| 85 | 8.21 to 8.51 | 0.85 | 0.06 | 0.864 | O 66% |
| 86 | 8.25 to 8.54 | 0.82 | 0.07 | 0.863 | O 65% |
| 87 | 8.27 to 8.60 | 0.83 | 0.09 | 0.861 | O 61% |
| 88 | 8.30 to 8.69 | 0.73 | 0.07 | 0.859 | O 64% |
| 89 | 8.37 to 9.10 | 0.64 | 0.10 | 0.854 | O 50% |
| 90 | 8.43 to 9.19 | 0.60 | 0.10 | 0.853 | O 50% |
| 91 | 8.53 to 9.28 | 0.65 | 0.13 | 0.850 | O 60% |
| 92 | 8.65 to 9.34 | 0.58 | 0.10 | 0.848 | O 61% |
| 93 | 8.68 to 9.38 | 0.57 | 0.06 | 0.842 | Sb 50% |
| 94 | 8.76 to 9.42 | 0.55 | 0.06 | 0.840 | Sb 53% |
| 95 | 8.81 to 9.44 | 0.57 | 0.05 | 0.839 | Sb 57% |
| 96 | 8.89 to 9.53 | 0.55 | 0.05 | 0.836 | Sb 56% |
| 97 | 9.63 to 10.24 | 0.40 | 0.03 | 0.813 | O 62% |
| 98 | 9.67 to 10.33 | 0.38 | 0.03 | 0.811 | O 62% |
| 99 | 9.70 to 10.46 | 0.42 | 0.02 | 0.807 | O 62% |
| 100 | 9.74 to 10.52 | 0.40 | 0.02 | 0.805 | O 64% |
| 101 | 9.86 to 10.66 | 0.41 | 0.05 | 0.800 | O 59% |
| 102 | 9.94 to 10.78 | 0.40 | 0.05 | 0.796 | O 62% |
| 103 | 10.01 to 11.06 | 0.49 | 0.02 | 0.787 | O 81% |
| 104 | 10.11 to 11.25 | 0.49 | 0.03 | 0.778 | O 86% |
| 105 | 11.22 to 11.50 | 0.53 | 0.01 | 0.765 | O 80% |
| 106 | 11.33 to 11.64 | 0.53 | 0.01 | 0.760 | O 83% |
| 107 | 11.60 to 11.87 | 0.58 | 0.02 | 0.752 | O 76% |
| 108 | 11.75 to 12.02 | 0.56 | 0.01 | 0.747 | O 80% |
| 109 | 14.10 to 14.36 | 1.26 | 0.01 | 0.660 | O 97% |
| 110 | 14.38 to 14.64 | 1.18 | 0.01 | 0.649 | O 98% |
| 111 | 14.53 to 14.91 | 1.09 | 0.01 | 0.642 | O 98% |
| 112 | 14.74 to 14.97 | 1.13 | 0.03 | 0.636 | O 98% |
| 113 | 14.88 to 15.09 | 1.15 | 0.03 | 0.633 | O 99% |
| 114 | 14.92 to 15.18 | 1.12 | 0.02 | 0.629 | O 98% |
| 115 | 15.04 to 15.44 | 1.12 | 0.03 | 0.622 | O 96% |
| 116 | 15.14 to 15.52 | 1.08 | 0.03 | 0.618 | O 94% |
| 117 | 15.34 to 15.65 | 1.05 | 0.03 | 0.613 | O 92% |
| 118 | 15.46 to 15.68 | 1.04 | 0.04 | 0.609 | O 91% |
| 119 | 15.53 to 15.77 | 1.06 | 0.04 | 0.607 | O 91% |
| 120 | 15.66 to 15.93 | 1.03 | 0.04 | 0.602 | O 91% |
| 121 | 15.83 to 16.03 | 1.02 | 0.04 | 0.598 | O 91% |
| 122 | 15.91 to 16.18 | 1.03 | 0.04 | 0.595 | O 90% |
| 123 | 16.01 to 16.25 | 1.01 | 0.05 | 0.592 | O 91% |
| 124 | 16.14 to 16.28 | 1.02 | 0.04 | 0.588 | O 91% |
| 125 | 16.18 to 16.40 | 1.02 | 0.03 | 0.586 | O 90% |
| 126 | 16.23 to 16.44 | 1.00 | 0.02 | 0.583 | O 91% |
| 127 | 16.29 to 16.50 | 0.99 | 0.03 | 0.580 | O 91% |
| 128 | 16.37 to 16.56 | 1.00 | 0.02 | 0.578 | O 90% |
| 129 | 16.44 to 16.63 | 0.98 | 0.03 | 0.576 | O 91% |
| 130 | 16.52 to 16.65 | 0.98 | 0.02 | 0.573 | O 91% |
| 131 | 16.59 to 16.75 | 0.98 | 0.02 | 0.571 | O 91% |
| 132 | 16.66 to 16.78 | 0.98 | 0.03 | 0.569 | O 91% |
| 133 | 16.73 to 16.85 | 0.98 | 0.02 | 0.567 | O 91% |
| 134 | 16.79 to 16.90 | 0.98 | 0.02 | 0.565 | O 91% |
| 135 | 16.88 to 16.97 | 0.95 | 0.02 | 0.561 | O 90% |
| 136 | 16.95 to 17.09 | 0.95 | 0.02 | 0.558 | O 89% |
| 137 | 17.05 to 17.19 | 0.97 | 0.04 | 0.554 | O 90% |
| 138 | 17.16 to 17.27 | 0.94 | 0.03 | 0.551 | O 89% |
| 139 | 17.22 to 17.46 | 0.89 | 0.03 | 0.546 | O 89% |
| 140 | 17.35 to 17.67 | 0.84 | 0.03 | 0.540 | O 90% |
| 141 | 17.45 to 17.81 | 0.83 | 0.04 | 0.536 | O 92% |
| 142 | 17.63 to 18.10 | 0.78 | 0.03 | 0.528 | O 93% |
| 143 | 17.76 to 18.21 | 0.79 | 0.02 | 0.523 | O 92% |
| 144 | 17.85 to 18.26 | 0.79 | 0.02 | 0.519 | O 92% |
| 145 | 17.94 to 18.40 | 0.80 | 0.02 | 0.515 | O 94% |
| 146 | 18.01 to 18.54 | 0.80 | 0.02 | 0.511 | O 94% |
| 147 | 18.08 to 18.62 | 0.81 | 0.02 | 0.507 | O 95% |
| 148 | 18.16 to 18.68 | 0.84 | 0.03 | 0.504 | O 95% |
| 149 | 18.51 to 18.82 | 0.81 | 0.03 | 0.496 | O 94% |
| 150 | 18.78 to 19.01 | 0.85 | 0.03 | 0.492 | O 94% |
| 151 | 18.96 to 19.70 | 0.66 | 0.06 | 0.476 | O 90% |
| 152 | 19.22 to 19.76 | 0.64 | 0.06 | 0.470 | O 92% |
| 153 | 19.40 to 19.78 | 0.59 | 0.04 | 0.466 | O 93% |
| 154 | 19.62 to 19.83 | 0.57 | 0.03 | 0.463 | O 94% |
| 155 | 19.79 to 19.87 | 0.54 | 0.03 | 0.459 | O 96% |
| 156 | 19.82 to 19.91 | 0.54 | 0.02 | 0.458 | O 97% |
| 157 | 19.87 to 19.94 | 0.54 | 0.02 | 0.457 | O 97% |
| 158 | 19.90 to 19.99 | 0.55 | 0.02 | 0.455 | O 97% |
| 159 | 19.95 to 20.01 | 0.56 | 0.02 | 0.455 | O 97% |
| 160 | 19.98 to 20.05 | 0.56 | 0.02 | 0.453 | O 97% |
| 161 | 20.01 to 20.09 | 0.59 | 0.02 | 0.452 | O 97% |
| 162 | 20.05 to 20.15 | 0.59 | 0.02 | 0.451 | O 96% |
| 163 | 20.10 to 20.17 | 0.59 | 0.02 | 0.449 | O 96% |
| 164 | 20.14 to 20.26 | 0.59 | 0.02 | 0.448 | O 96% |
| 165 | 20.19 to 20.31 | 0.62 | 0.02 | 0.446 | O 96% |
| 166 | 20.23 to 20.42 | 0.63 | 0.02 | 0.443 | O 95% |
| 167 | 20.30 to 20.48 | 0.64 | 0.03 | 0.441 | O 95% |
| 168 | 20.36 to 20.56 | 0.68 | 0.02 | 0.439 | O 93% |
| 169 | 20.42 to 20.68 | 0.68 | 0.02 | 0.435 | O 93% |
| 170 | 20.54 to 20.73 | 0.70 | 0.03 | 0.432 | O 94% |
| 171 | 20.63 to 20.75 | 0.72 | 0.02 | 0.430 | O 94% |
| 172 | 20.68 to 20.80 | 0.71 | 0.02 | 0.429 | O 94% |
| 173 | 20.75 to 20.85 | 0.75 | 0.02 | 0.427 | O 95% |
| 174 | 20.78 to 20.91 | 0.74 | 0.02 | 0.426 | O 94% |
| 175 | 20.84 to 20.96 | 0.73 | 0.02 | 0.424 | O 94% |
| 176 | 20.90 to 21.56 | 0.71 | 0.05 | 0.421 | O 92% |
| 177 | 21.69 to 21.77 | 0.51 | 0.00 | 0.398 | O 99% |
| 178 | 21.77 to 21.91 | 0.52 | 0.00 | 0.396 | O 97% |
| 179 | 22.19 to 22.45 | 0.51 | 0.00 | 0.382 | O 98% |
| 180 | 22.29 to 22.80 | 0.53 | 0.01 | 0.378 | O 96% |

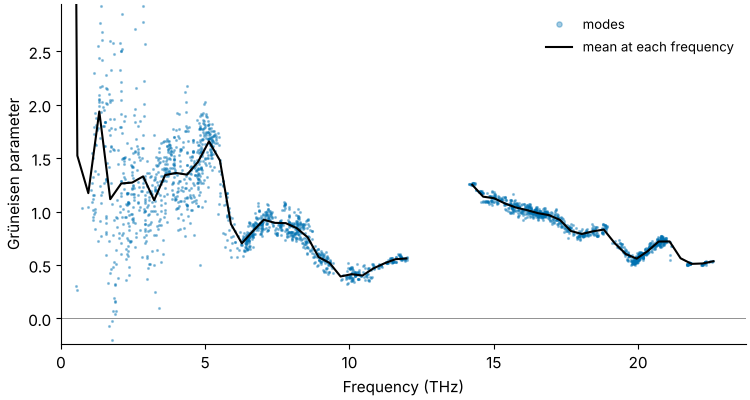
The volume Grüneisen parameters of 2,500 modes of S28 picked at random from the mesh, of which 22 lie outside the plot. A positive one softens as the crystal swells. Modes with a negative one hold 0.4% of the heat capacity at 300 K.

#### Expansion to first order

Warming at a fixed cell builds up a thermal pressure, positive in compression, whose slope with temperature is Σ c·γᵢ/V over the modes, where c is a mode's heat capacity. Letting the cell yield turns that into α = S·Σ c·γ/V. At 300 K, Cv = 2.2760 k per atom and V = 15.272 Å³ per atom, so Cv/V = 2.0577 MPa/K.

| Direction | γ, weighted by heat capacity | Thermal pressure's slope (MPa/K) | α (10⁻⁶/K) |
| --- | --- | --- | --- |
| xx | 0.999 | 2.056 | 6.14 |
| yy | 0.989 | 2.035 | 5.86 |
| zz | 1.116 | 2.297 | 15.33 |
| yz | 0.008 | 0.016 | 1.14 |
| xz | −0.005 | −0.010 | −0.51 |
| xy | 0.020 | 0.041 | 0.81 |

The first three add up to a volume coefficient of 27.3×10⁻⁶/K, and the shears are engineering strains. The tensor's principal values are 5.5, 6.4, 15.4×10⁻⁶/K. Zero-point motion alone swells the static cell by 0.68% in volume. The heat capacity at constant pressure adds T·V·α·C·α, which is 0.0199 k per atom at 300 K.

| T (K) | γ = αBV/Cv | α along a (10⁻⁶/K) | along b | along c | α volume | Volume over the static one (%) | Cp (J/(K mol of atoms)) |
| --- | --- | --- | --- | --- | --- | --- | --- |
| 30 | 1.678 | 0.54 | 0.41 | 3.21 | 4.17 | 0.683 | 1.820 |
| 40 | 1.600 | 0.87 | 0.74 | 4.75 | 6.36 | 0.689 | 2.911 |
| 50 | 1.545 | 1.19 | 1.09 | 6.14 | 8.44 | 0.696 | 4.005 |
| 75 | 1.429 | 1.94 | 1.92 | 8.80 | 12.76 | 0.723 | 6.547 |
| 100 | 1.337 | 2.60 | 2.62 | 10.51 | 15.89 | 0.759 | 8.718 |
| 125 | 1.267 | 3.20 | 3.26 | 11.64 | 18.29 | 0.802 | 10.600 |
| 150 | 1.212 | 3.76 | 3.84 | 12.43 | 20.26 | 0.850 | 12.283 |
| 200 | 1.135 | 4.76 | 4.87 | 13.51 | 23.37 | 0.959 | 15.156 |
| 250 | 1.087 | 5.55 | 5.68 | 14.20 | 25.66 | 1.082 | 17.397 |
| 300 | 1.057 | 6.14 | 6.28 | 14.68 | 27.33 | 1.215 | 19.089 |
| 350 | 1.037 | 6.58 | 6.72 | 15.01 | 28.55 | 1.355 | 20.357 |
| 400 | 1.024 | 6.90 | 7.06 | 15.26 | 29.45 | 1.500 | 21.314 |
| 450 | 1.014 | 7.15 | 7.30 | 15.44 | 30.13 | 1.649 | 22.048 |
| 500 | 1.007 | 7.34 | 7.49 | 15.58 | 30.64 | 1.801 | 22.622 |
| 600 | 0.997 | 7.60 | 7.76 | 15.78 | 31.36 | 2.111 | 23.450 |
| 700 | 0.992 | 7.77 | 7.93 | 15.90 | 31.82 | 2.427 | 24.012 |
| 800 | 0.988 | 7.88 | 8.04 | 15.99 | 32.13 | 2.747 | 24.419 |
| 900 | 0.985 | 7.96 | 8.13 | 16.04 | 32.35 | 3.070 | 24.731 |
| 1000 | 0.983 | 8.02 | 8.18 | 16.09 | 32.51 | 3.394 | 24.980 |

Under 30 K the mesh is too coarse for the few modes that count.

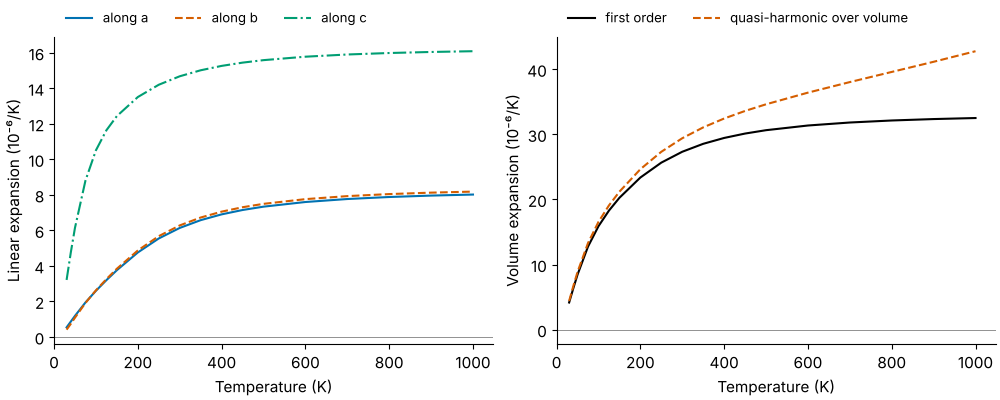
The coefficients of thermal expansion of S28, along the conventional cell's axes to first order (left) and of its volume (right). The quasi-harmonic curve ends where its least free energy leaves the volumes in the fit, or at 1,000 K.

#### The quasi-harmonic approximation over volume

At each of these volumes the cell's shape and the atoms were relaxed in the static potential, and the phonons were calculated again. Energies are in meV per atom, the static one being measured from the static minimum.

| Change (%) | Volume (Å³/atom) | Static energy | Static pressure (GPa) | Lowest mode (THz) | Mean (THz) | Phonons' free energy at 0 K | 300 K | 600 K | 900 K | In the fit |
| --- | --- | --- | --- | --- | --- | --- | --- | --- | --- | --- |
| −3.5 | 14.737 | 5.03 | 3.131 | 0.18 | 11.025 | 68.39 | 37.02 | −52.71 | −179.04 | yes |
| −2.0 | 14.966 | 1.59 | 1.703 | 0.20i | 10.891 | 67.57 | 35.65 | −55.05 | −182.42 | yes |
| −1.0 | 15.119 | 0.39 | 0.823 | 0.31i | 10.805 | 67.03 | 34.73 | −56.63 | −184.72 | yes |
| 0.0 | 15.272 | 0.00 | 0.000 | 0.38i | 10.721 | 66.51 | 33.81 | −58.23 | −187.04 | yes |
| 1.0 | 15.424 | 0.37 | −0.770 | 0.42i | 10.639 | 66.00 | 32.91 | −59.78 | −189.29 | yes |
| 2.0 | 15.577 | 1.45 | −1.484 | 0.48i | 10.560 | 65.51 | 32.00 | −61.37 | −191.60 | yes |
| 3.5 | 15.806 | 4.28 | −2.453 | 0.55i | 10.446 | 64.80 | 30.65 | −63.75 | −195.07 | yes |
| 5.0 | 16.035 | 8.40 | −3.287 | 0.61i | 10.341 | 64.15 | 29.35 | −66.05 | −198.44 | yes |
| 7.0 | 16.341 | 15.53 | −4.136 | 0.69i | 10.220 | 63.40 | 27.63 | −69.17 | −203.02 | yes |
| 9.5 | 16.723 | 25.98 | −4.400 | 0.78i | 10.164 | 63.06 | 26.72 | −70.80 | −205.34 | no |

Modes that are imaginary or under 0.1 THz are left out of the sums, and take their entropy with them. So the fit uses the longest run of volumes round the static one in which a real lowest mode keeps a third of its frequency, the share that is left out changes by under 0.05%, the cell relaxed, and the results lie on smooth curves.

The static energy is fitted by a third-order Birch–Murnaghan curve, which gives the calculated pressures within 0.10 GPa, and the phonons' free energy by a parabola, which misses it at 300 K by at most 0.021 meV per atom. Their sum F is least at the equilibrium volume. There B = V·∂²F/∂V², α = (∂s/∂V)/B with s the entropy, and Cp = Cv + T·V·B·α².

| T (K) | Volume (Å³/atom) | B (GPa) | α volume (10⁻⁶/K) | The same to first order | Cp (J/(K mol of atoms)) |
| --- | --- | --- | --- | --- | --- |
| 0 | 15.3722 | 77.7 | 0.0 | 0.0 | 0.000 |
| 50 | 15.3750 | 77.5 | 8.9 | 8.4 | 4.055 |
| 75 | 15.3790 | 77.2 | 13.3 | 12.8 | 6.603 |
| 100 | 15.3850 | 76.8 | 16.6 | 15.9 | 8.776 |
| 125 | 15.3918 | 76.5 | 19.1 | 18.3 | 10.661 |
| 150 | 15.3995 | 76.1 | 21.2 | 20.3 | 12.349 |
| 200 | 15.4171 | 75.2 | 24.6 | 23.4 | 15.233 |
| 250 | 15.4375 | 74.4 | 27.3 | 25.7 | 17.480 |
| 300 | 15.4592 | 73.5 | 29.4 | 27.3 | 19.176 |
| 350 | 15.4828 | 72.6 | 31.1 | 28.5 | 20.446 |
| 400 | 15.5073 | 71.6 | 32.4 | 29.4 | 21.408 |
| 450 | 15.5330 | 70.7 | 33.6 | 30.1 | 22.147 |
| 500 | 15.5594 | 69.7 | 34.6 | 30.6 | 22.728 |
| 600 | 15.6147 | 67.8 | 36.4 | 31.4 | 23.575 |
| 700 | 15.6733 | 65.8 | 38.0 | 31.8 | 24.167 |
| 800 | 15.7342 | 63.9 | 39.6 | 32.1 | 24.613 |
| 900 | 15.7975 | 61.8 | 41.2 | 32.4 | 24.973 |
| 1000 | 15.8641 | 59.8 | 42.8 | 32.5 | 25.284 |

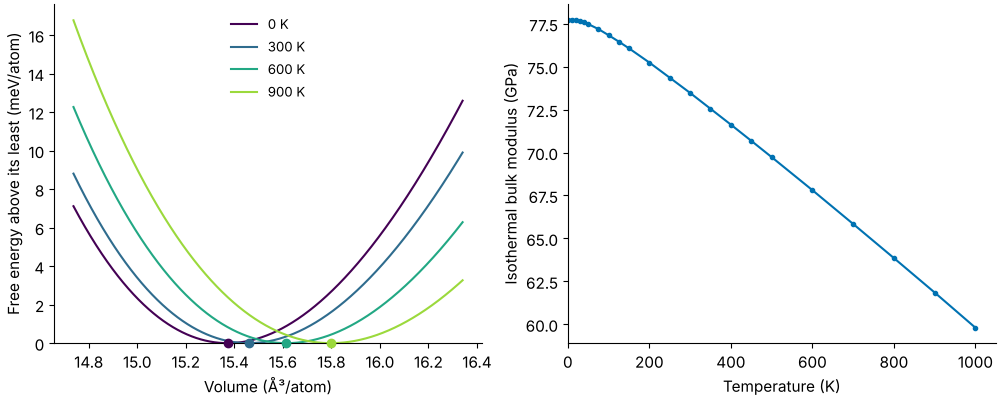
The fitted quasi-harmonic free energy of S28 against volume, each curve measured from its own lowest value, with a dot on each minimum that lies inside the range (left). The bulk modulus is the curvature at the minimum (right).

#### Error bars

The first-order calculation was repeated with a supercell of 1080 atoms, a mesh of 6×6×4 and strains of ±1.0%. Its lowest mode is 0.32 THz. At 300 K the two runs give the following.

| Run | α along a (10⁻⁶/K) | along b | along c | α volume | γ = αBV/Cv | Static B (GPa) | Cp (J/(K mol of atoms)) | Entropy (J/(K mol of atoms)) |
| --- | --- | --- | --- | --- | --- | --- | --- | --- |
| Main | 6.14 | 6.28 | 14.68 | 27.33 | 1.06 | 79.59 | 19.09 | 21.62 |
| Repeated | 5.86 | 6.26 | 14.85 | 27.36 | 1.06 | 79.55 | 19.09 | 21.62 |

The fit over volume was repeated without an outer volume.

| Fit | B (GPa) | α volume (10⁻⁶/K) |
| --- | --- | --- |
| All volumes | 73.47 | 29.41 |
| Without the smallest | 74.26 | 29.12 |
| Without the largest | 73.87 | 29.21 |

| Value | Source | Arithmetic | Change |
| --- | --- | --- | --- |
| Volume expansion, first order (10⁻⁶/K) | supercell, mesh and strain | 27.36 − 27.33 | 0.03 |
| Volume expansion, first order (10⁻⁶/K) | the two theories | 29.41 − 27.33 | 2.08 |
| Volume expansion, quasi-harmonic over volume (10⁻⁶/K) | the two theories | 27.33 − 29.41 | −2.08 |
| Volume expansion, quasi-harmonic over volume (10⁻⁶/K) | the fit's range | 29.12 − 29.41 | −0.29 |
| Grüneisen parameter, αBV/Cv | supercell, mesh and strain | 1.06 − 1.06 | 0.00 |
| Grüneisen parameter, αBV/Cv | the two theories | 2.08 × 0.0387, which is BV/Cv in 10⁶ K | 0.08 |
| Cp (J/(K mol of atoms)) | supercell, mesh and strain | 19.09 − 19.09 | 0.00 |
| Cp (J/(K mol of atoms)) | the expansion's bar | 2 × 2.08/27.33 × 0.17, which is Cp − Cv | 0.03 |
| Vibrational entropy (J/(K mol of atoms)) | supercell, mesh and strain | 21.62 − 21.62 | 0.00 |
| Static bulk modulus (GPa) | supercell, mesh and strain | 79.55 − 79.59 | −0.04 |
| Bulk modulus, quasi-harmonic over volume (GPa) | the fit's range | 74.26 − 73.47 | 0.79 |

A value's bar is the root of the sum of the squares of its changes, and at least one in the last place that is printed.

### The polymorph's values

| At 300 K | Value | Error bar | The bar covers |
| --- | --- | --- | --- |
| Volume expansion, first order (10⁻⁶/K) | 27.3 | ±2.1 | supercell, mesh and strain; the two theories |
| Volume expansion, quasi-harmonic over volume (10⁻⁶/K) | 29.4 | ±2.1 | the two theories; the fit's range |
| Grüneisen parameter, αBV/Cv | 1.06 | ±0.08 | supercell, mesh and strain; the two theories |
| Cp (J/(K mol of atoms)) | 19.09 | ±0.03 | supercell, mesh and strain; the expansion's bar |
| Vibrational entropy (J/(K mol of atoms)) | 21.62 | ±0.01 | supercell, mesh and strain |
| Static bulk modulus (GPa) | 79.6 | ±0.1 | supercell, mesh and strain |
| Bulk modulus, quasi-harmonic over volume (GPa) | 73.5 | ±0.8 | the fit's range |
| Cp (J/(g K)) | 0.363 | ±0.001 | supercell, mesh and strain; the expansion's bar |
| Debye temperature of the hot limit, from the mean square frequency (K) | 782 | not calculated | nothing |

The linear expansion of S28 at 300 K, to first order and in 10⁻⁶/K, is:

| Run | Along a | Along b | Along c | Least principal value | Middle | Greatest |
| --- | --- | --- | --- | --- | --- | --- |
| Main | 6.1 | 6.3 | 14.7 | 5.5 | 6.4 | 15.4 |
| Repeated with other settings | 5.9 | 6.3 | 14.9 | 5.4 | 6.3 | 15.7 |

As a test, six supercells were drawn from the harmonic phonons' own distribution of displacements, with zero-point motion. This is the rms force that the harmonic constants miss in them, as a share of the whole, at the first of 100, 300 and 600 K where it passes 40%. The test's supercell is smaller than the phonons', and has harmonic constants of its own. A large share need not shift an element's mean frequency much.

| T (K) | All atoms of S28 | O | K | Sb | Au | Tl |
| --- | --- | --- | --- | --- | --- | --- |
| 600 | 25% | 24% | 34% | 24% | 34% | 54% |

No bar covers anharmonicity beyond the quasi-harmonic level or the functional's error. With the force constants interpolated between the supercell's own wave vectors, S28 has imaginary modes down to 0.54i THz, which are left out of any sum that meets them. At q = (0, 0, 1/2) in the conventional cell's reciprocal axes, interpolation gives 0.54i THz, and a supercell that holds that wave vector gives 0.62 THz. So that mode is an artefact of the interpolation. False softness tends to overstate the atoms' thermal motion, and makes other values that hang on the lowest modes less sure. For Tl in S28 54% of the rms force isn't harmonic at 600 K, so that element's motion is rough from there. No separate long-range electric term is added to the phonons, so the splitting of longitudinal from transverse optical modes is missing at Γ and rough near it. Values above room temperature assume that the phase survives.

## Inelastic neutron scattering of polymorph S28

The phonons here are calculated in the learned interatomic potential that was used for the structure search.

A neutron that creates a phonon loses that phonon's energy, so the scattering at each momentum transfer Q maps the spectrum. For one mode of angular frequency ω and eigenvector e, the strength is |Σ b·exp(−Q·U·Q/2)·(Q·e)/√m|²·(n + 1)·ħ/(2ω). Σ runs over the primitive cell's N atoms, b is the natural element's coherent scattering length in pymatgen's table, U the atom's mean square displacement, m its mass and n the mode's occupation. The dynamical matrix is taken at Q with the atoms' positions in its phases, so e already holds the phase factor through which the atoms interfere. S(Q, E) is the sum of the strengths in an energy bin, averaged over the directions of Q, and divided by N and by the bin's width. Modes under 0.1 THz are left out.

### Polymorph S28

The phonons are the learned potential's, from a supercell of 2700 atoms. In each of 40 shells of Q, 0.25 1/Å thick, 100 vectors were drawn at random. The table gives S(Q, E) in thousandths of fm² per meV and atom, averaged over ranges of Q in 1/Å. Empty rows are skipped. Below the optical modes the scattering comes from few of the vectors, and is the least sure. Warming fills the low modes, but its thermal factor also weakens every one-phonon line, so the warm spectrum can lie under the cold one at high energies.

| Energy (meV) | 20 K, Q 0 to 2 | 20 K, Q 2 to 4 | 20 K, Q 4 to 6 | 20 K, Q 6 to 8 | 20 K, Q 8 to 10 | 300 K, Q 2 to 10 |
| --- | --- | --- | --- | --- | --- | --- |
| 0.0 to 2.5 | 0.3 | 4.5 | 10.2 | 25.2 | 25.1 | 127.5 |
| 2.5 to 4.9 | 1.1 | 10.9 | 32.0 | 63.0 | 84.1 | 184.5 |
| 4.9 to 7.4 | 2.1 | 22.6 | 55.4 | 111.1 | 165.4 | 252.1 |
| 7.4 to 9.8 | 1.5 | 18.6 | 44.0 | 88.0 | 124.0 | 166.4 |
| 9.8 to 12.3 | 1.7 | 18.0 | 41.8 | 80.5 | 119.4 | 128.7 |
| 12.3 to 14.7 | 0.9 | 12.5 | 30.6 | 60.4 | 84.5 | 81.2 |
| 14.7 to 17.2 | 0.8 | 11.1 | 28.0 | 54.0 | 74.1 | 62.8 |
| 17.2 to 19.6 | 0.8 | 9.6 | 22.0 | 45.3 | 60.9 | 47.0 |
| 19.6 to 22.1 | 1.3 | 12.0 | 29.3 | 55.0 | 78.1 | 54.4 |
| 22.1 to 24.5 | 0.6 | 4.9 | 12.1 | 23.0 | 33.6 | 22.1 |
| 24.5 to 27.0 | 1.2 | 11.5 | 30.6 | 55.1 | 76.6 | 47.7 |
| 27.0 to 29.4 | 2.2 | 20.8 | 51.9 | 91.7 | 134.0 | 79.4 |
| 29.4 to 31.9 | 1.2 | 10.2 | 26.8 | 46.8 | 67.4 | 38.9 |
| 31.9 to 34.3 | 2.0 | 15.3 | 40.5 | 75.2 | 104.3 | 57.8 |
| 34.3 to 36.8 | 1.7 | 11.3 | 28.5 | 54.1 | 74.7 | 40.4 |
| 36.8 to 39.2 | 0.7 | 5.5 | 13.5 | 25.4 | 39.0 | 19.5 |
| 39.2 to 41.7 | 0.4 | 3.5 | 8.5 | 15.5 | 23.7 | 11.3 |
| 41.7 to 44.1 | 0.8 | 6.1 | 15.7 | 28.1 | 40.5 | 19.9 |
| 44.1 to 46.6 | 0.5 | 2.9 | 7.2 | 14.2 | 20.1 | 9.4 |
| 46.6 to 49.0 | 1.0 | 5.9 | 12.8 | 23.1 | 36.6 | 16.5 |
| 49.0 to 51.5 | 0.2 | 0.8 | 2.0 | 3.3 | 5.9 | 2.5 |
| 56.4 to 58.8 | 0.0 | 0.6 | 1.5 | 2.4 | 4.0 | 1.8 |
| 58.8 to 61.3 | 0.2 | 3.8 | 10.6 | 18.8 | 26.0 | 12.6 |
| 61.3 to 63.7 | 0.4 | 6.0 | 16.7 | 29.9 | 42.1 | 19.8 |
| 63.7 to 66.2 | 0.6 | 7.7 | 20.4 | 36.1 | 53.1 | 24.4 |
| 66.2 to 68.6 | 0.9 | 10.2 | 25.9 | 46.3 | 71.8 | 31.8 |
| 68.6 to 71.1 | 0.9 | 9.2 | 24.5 | 41.2 | 65.1 | 28.8 |
| 71.1 to 73.5 | 0.7 | 4.7 | 12.2 | 21.1 | 32.9 | 14.4 |
| 73.5 to 76.0 | 0.9 | 5.7 | 14.5 | 24.5 | 39.5 | 17.0 |
| 76.0 to 78.4 | 1.0 | 4.6 | 11.7 | 20.0 | 31.5 | 13.6 |
| 78.4 to 80.9 | 0.3 | 1.7 | 4.4 | 7.6 | 12.4 | 5.2 |
| 80.9 to 83.4 | 2.8 | 11.4 | 30.4 | 58.0 | 89.3 | 37.6 |
| 83.4 to 85.8 | 2.1 | 8.1 | 22.5 | 39.4 | 62.0 | 26.2 |
| 85.8 to 88.3 | 1.3 | 4.5 | 12.1 | 20.9 | 34.0 | 14.1 |
| 88.3 to 90.7 | 0.4 | 1.9 | 5.0 | 10.4 | 15.0 | 6.4 |
| 90.7 to 93.2 | 0.4 | 1.7 | 4.6 | 8.5 | 13.7 | 5.7 |
| 93.2 to 95.6 | 0.0 | 0.1 | 0.2 | 0.3 | 0.6 | 0.2 |

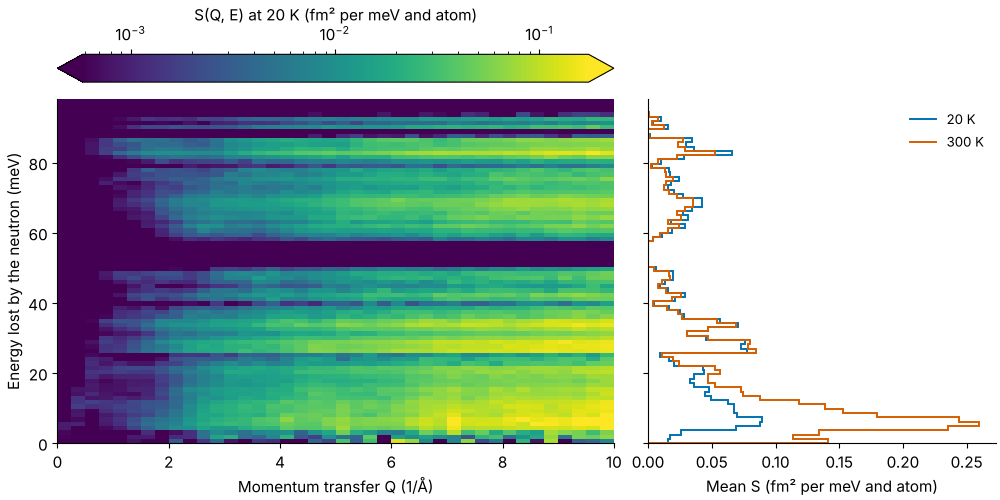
The coherent one-phonon scattering by a powder of S28 at 20 K (left, on a logarithmic scale), and its mean over Q from 2 to 10 1/Å at two temperatures (right). The speckle comes from sampling 100 vectors in each shell of Q.

These are the peaks of the mean spectrum at 20 K. A peak is a bin, 1.23 meV wide, that stands over three combined standard errors above the dip between it and any higher one. The search starts after the first bin that lies wholly above 0.1 THz, and at most the ten highest are listed.

| Energy (meV) | THz | S (fm² per meV and atom) | Standard error of S over ten batches of directions |
| --- | --- | --- | --- |
| 6.7 | 1.63 | 0.0892 | ±0.0022 |
| 20.2 | 4.89 | 0.0442 | ±0.0008 |
| 26.4 | 6.37 | 0.0775 | ±0.0010 |
| 33.7 | 8.15 | 0.0707 | ±0.0007 |
| 42.3 | 10.23 | 0.0292 | ±0.0007 |
| 61.9 | 14.97 | 0.0289 | ±0.0006 |
| 64.4 | 15.56 | 0.0314 | ±0.0005 |
| 69.3 | 16.75 | 0.0424 | ±0.0004 |
| 82.7 | 20.01 | 0.0661 | ±0.0009 |
| 86.4 | 20.90 | 0.0344 | ±0.0007 |

### Limits

As a test, six supercells were drawn from the harmonic phonons' own distribution of displacements, with zero-point motion. This is the rms force that the harmonic constants miss in them, as a share of the whole, at the first of 100, 300 and 600 K where it passes 40%. The test's supercell is smaller than the phonons', and has harmonic constants of its own. A large share need not shift an element's mean frequency much.

| T (K) | All atoms of S28 | O | K | Sb | Au | Tl |
| --- | --- | --- | --- | --- | --- | --- |
| 600 | 25% | 24% | 34% | 24% | 34% | 54% |

The bars cover the sampling alone. Incoherent scattering, absorption, scattering by several phonons and the modes' widths are left out, as is which Q and E an instrument can reach. With the force constants interpolated between the supercell's own wave vectors, S28 has imaginary modes down to 0.54i THz, which are left out of any sum that meets them. At q = (0, 0, 1/2) in the conventional cell's reciprocal axes, interpolation gives 0.54i THz, and a supercell that holds that wave vector gives 0.62 THz. So that mode is an artefact of the interpolation. False softness tends to overstate the atoms' thermal motion, and makes other values that hang on the lowest modes less sure. For Tl in S28 54% of the rms force isn't harmonic at 600 K, so that element's motion is rough from there. No separate long-range electric term is added to the phonons, so the splitting of longitudinal from transverse optical modes is missing at Γ and rough near it.

## Powder patterns and thermal motion of polymorph S28

DFT here is VASP in r²SCAN+rVV10.

The phonons here are calculated in the learned interatomic potential that was used for the structure search.

A powder pattern is how a laboratory would recognise the phase. The lines' places follow from the cell by Bragg's law, λ = 2d sin θ, and their strengths from the structure factor F = Σ f·exp(−2π² g·U·g)·exp(2πi g·r), summed over the atoms. Here g is the reciprocal vector of length 1/d, r an atom's place, U its tensor of mean square displacements, and f its scattering strength. For X-rays f starts at the atomic number and falls with sin θ/λ, and for neutrons it's a fixed length, which doesn't grow with the atomic number. Both come from standard tables for neutral, natural atoms. The wavelength is set to λ = 1.5406 Å (copper Kα₁) throughout.

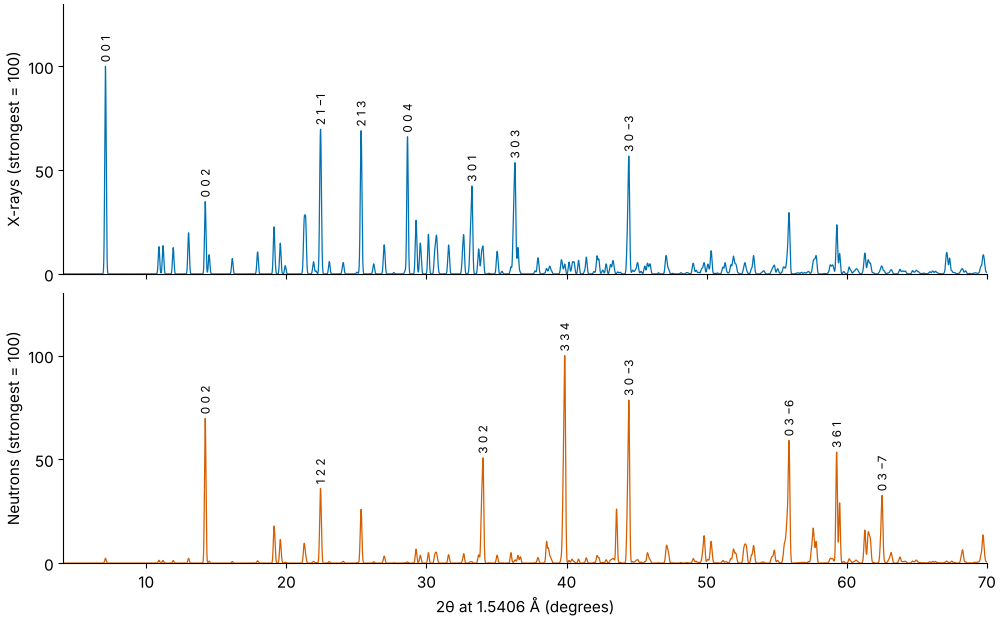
The calculated powder pattern of S28, for X-rays (top) and neutrons (bottom). Lines are given a full width of 0.12°, and some strong peaks are labelled, in the conventional cell of S28, by the reflection that adds the most at their top.

### Polymorph S28

DFT's static cell, in P1, has a = 9.285, b = 9.312 and c = 12.764 Å, with α = 83.0°, β = 76.0° and γ = 60.1°. The thermal strain comes from the learned potential's phonons in twelve strained cells. To first order it is the elastic compliance times Σ E·γ/V, where E is a mode's energy with its zero-point part, γ its Grüneisen tensor and V the volume. At 300 K that gives 0.33%, 0.33% and 0.55% along a, b and c. The cell then has a = 9.315, b = 9.344 and c = 12.834 Å, with α = 83.0°, β = 76.0° and γ = 60.1°, which is 1.2% larger in volume. The fractional coordinates are left as DFT's.

#### Thermal motion

An atom of mass m has U = Σ E·e·e*/(m·ω²), averaged over the mesh's wave vectors and summed over the branches, where E is a mode's energy with its zero-point part and e the atom's part of its eigenvector. These come from the learned potential's harmonic phonons, on a mesh of 8×8×4. A finite mesh misses a little of the longest waves' motion. At 300 K the distinct sites have the following, in Å², with B = 8π²U for the mean.

| Element and Wyckoff letter | x | y | z | Least U | Middle | Greatest | Mean U | B |
| --- | --- | --- | --- | --- | --- | --- | --- | --- |
| O a | 0.4999 | 0.0896 | 0.8975 | 0.0059 | 0.0062 | 0.0127 | 0.0082 | 0.65 |
| O a | 0.3671 | 0.6269 | 0.0867 | 0.0060 | 0.0061 | 0.0139 | 0.0087 | 0.69 |
| O a | 0.5888 | 0.3561 | 0.4152 | 0.0057 | 0.0068 | 0.0157 | 0.0094 | 0.74 |
| O a | 0.9872 | 0.0169 | 0.0873 | 0.0055 | 0.0068 | 0.0110 | 0.0078 | 0.62 |
| O a | 0.9352 | 0.7571 | 0.5962 | 0.0058 | 0.0066 | 0.0138 | 0.0087 | 0.69 |
| O a | 0.6690 | 0.0898 | 0.5909 | 0.0058 | 0.0075 | 0.0125 | 0.0086 | 0.68 |
| O a | 0.2320 | 0.4243 | 0.8984 | 0.0058 | 0.0065 | 0.0124 | 0.0082 | 0.65 |
| O a | 0.5644 | 0.7538 | 0.8998 | 0.0059 | 0.0066 | 0.0125 | 0.0083 | 0.66 |
| O a | 0.8759 | 0.0172 | 0.4133 | 0.0055 | 0.0078 | 0.0113 | 0.0082 | 0.65 |
| O a | 0.7032 | 0.3523 | 0.0857 | 0.0057 | 0.0066 | 0.0146 | 0.0090 | 0.71 |
| O a | 0.5838 | 0.9723 | 0.4137 | 0.0056 | 0.0069 | 0.0119 | 0.0081 | 0.64 |
| O a | 0.9263 | 0.1569 | 0.6014 | 0.0058 | 0.0068 | 0.0127 | 0.0084 | 0.67 |
| O a | 0.1645 | 0.1576 | 0.8990 | 0.0058 | 0.0060 | 0.0128 | 0.0082 | 0.65 |
| O a | 0.6937 | 0.9709 | 0.0866 | 0.0054 | 0.0061 | 0.0115 | 0.0077 | 0.61 |
| O a | 0.9165 | 0.6855 | 0.4142 | 0.0063 | 0.0067 | 0.0139 | 0.0090 | 0.71 |
| O a | 0.3157 | 0.3487 | 0.0819 | 0.0057 | 0.0065 | 0.0126 | 0.0083 | 0.65 |
| O a | 0.2663 | 0.0878 | 0.6023 | 0.0058 | 0.0064 | 0.0135 | 0.0086 | 0.68 |
| O a | 0.9940 | 0.4291 | 0.6017 | 0.0057 | 0.0076 | 0.0123 | 0.0085 | 0.67 |
| O a | 0.8297 | 0.8261 | 0.9063 | 0.0056 | 0.0060 | 0.0124 | 0.0080 | 0.63 |
| O a | 0.8292 | 0.4251 | 0.9003 | 0.0059 | 0.0063 | 0.0129 | 0.0084 | 0.66 |
| O a | 0.2014 | 0.3479 | 0.4189 | 0.0057 | 0.0075 | 0.0126 | 0.0086 | 0.68 |
| O a | 0.0306 | 0.6808 | 0.0864 | 0.0063 | 0.0064 | 0.0130 | 0.0086 | 0.68 |
| O a | 0.9218 | 0.3047 | 0.4186 | 0.0060 | 0.0068 | 0.0120 | 0.0083 | 0.65 |
| O a | 0.2612 | 0.4908 | 0.5980 | 0.0061 | 0.0071 | 0.0132 | 0.0088 | 0.70 |
| O a | 0.4986 | 0.4896 | 0.9027 | 0.0060 | 0.0063 | 0.0130 | 0.0085 | 0.67 |
| O a | 0.0341 | 0.3025 | 0.0824 | 0.0060 | 0.0061 | 0.0117 | 0.0079 | 0.63 |
| O a | 0.2449 | 0.0224 | 0.4209 | 0.0057 | 0.0064 | 0.0130 | 0.0083 | 0.66 |
| O a | 0.6429 | 0.6892 | 0.0848 | 0.0060 | 0.0067 | 0.0121 | 0.0083 | 0.65 |
| O a | 0.5971 | 0.4221 | 0.6006 | 0.0059 | 0.0064 | 0.0137 | 0.0087 | 0.68 |
| O a | 0.3294 | 0.7575 | 0.6009 | 0.0061 | 0.0075 | 0.0126 | 0.0087 | 0.69 |
| O a | 0.8976 | 0.0861 | 0.9098 | 0.0058 | 0.0064 | 0.0122 | 0.0081 | 0.64 |
| O a | 0.1644 | 0.7590 | 0.9044 | 0.0057 | 0.0063 | 0.0129 | 0.0083 | 0.66 |
| O a | 0.5306 | 0.6880 | 0.4156 | 0.0060 | 0.0078 | 0.0124 | 0.0087 | 0.69 |
| O a | 0.3639 | 0.0192 | 0.0799 | 0.0057 | 0.0062 | 0.0121 | 0.0080 | 0.63 |
| O a | 0.2580 | 0.6283 | 0.4140 | 0.0062 | 0.0069 | 0.0141 | 0.0091 | 0.72 |
| O a | 0.5952 | 0.8275 | 0.5940 | 0.0057 | 0.0068 | 0.0130 | 0.0085 | 0.67 |
| K a | 0.3666 | 0.2250 | 0.7098 | 0.0097 | 0.0124 | 0.0141 | 0.0120 | 0.95 |
| K a | 0.6738 | 0.2250 | 0.7897 | 0.0101 | 0.0124 | 0.0138 | 0.0121 | 0.96 |
| K a | 0.6871 | 0.5629 | 0.7127 | 0.0100 | 0.0124 | 0.0136 | 0.0120 | 0.95 |
| K a | 0.8223 | 0.5640 | 0.2503 | 0.0145 | 0.0235 | 0.0378 | 0.0253 | 1.99 |
| K a | 0.0004 | 0.5592 | 0.7867 | 0.0100 | 0.0124 | 0.0135 | 0.0120 | 0.95 |
| K a | 0.0255 | 0.8894 | 0.7150 | 0.0103 | 0.0126 | 0.0141 | 0.0123 | 0.97 |
| K a | 0.1864 | 0.2146 | 0.2510 | 0.0070 | 0.0160 | 0.0192 | 0.0140 | 1.11 |
| K a | 0.3343 | 0.8918 | 0.7874 | 0.0096 | 0.0120 | 0.0132 | 0.0116 | 0.92 |
| Sb a | 0.9344 | 0.2285 | 0.9935 | 0.0042 | 0.0051 | 0.0060 | 0.0051 | 0.40 |
| Sb a | 0.2686 | 0.2246 | 0.9899 | 0.0044 | 0.0050 | 0.0056 | 0.0050 | 0.39 |
| Sb a | 0.7628 | 0.2295 | 0.5030 | 0.0043 | 0.0056 | 0.0063 | 0.0054 | 0.43 |
| Sb a | 0.7661 | 0.8858 | 0.5053 | 0.0044 | 0.0059 | 0.0062 | 0.0055 | 0.43 |
| Sb a | 0.2669 | 0.5550 | 0.9946 | 0.0043 | 0.0049 | 0.0064 | 0.0052 | 0.41 |
| Sb a | 0.6000 | 0.5561 | 0.9963 | 0.0045 | 0.0051 | 0.0063 | 0.0053 | 0.42 |
| Sb a | 0.0955 | 0.5564 | 0.5015 | 0.0044 | 0.0061 | 0.0061 | 0.0055 | 0.44 |
| Sb a | 0.0916 | 0.2258 | 0.5150 | 0.0043 | 0.0057 | 0.0060 | 0.0054 | 0.42 |
| Sb a | 0.5961 | 0.8895 | 0.9912 | 0.0043 | 0.0050 | 0.0057 | 0.0050 | 0.39 |
| Sb a | 0.9369 | 0.8842 | 0.9997 | 0.0044 | 0.0051 | 0.0055 | 0.0050 | 0.40 |
| Sb a | 0.4227 | 0.8907 | 0.5047 | 0.0044 | 0.0055 | 0.0062 | 0.0054 | 0.43 |
| Sb a | 0.4270 | 0.5571 | 0.5088 | 0.0044 | 0.0062 | 0.0066 | 0.0057 | 0.45 |
| Au a | 0.9319 | 0.0171 | 0.2503 | 0.0055 | 0.0082 | 0.0103 | 0.0080 | 0.63 |
| Au a | 0.6363 | 0.9730 | 0.2501 | 0.0056 | 0.0075 | 0.0104 | 0.0078 | 0.62 |
| Tl a | 0.4767 | 0.3434 | 0.2503 | 0.0133 | 0.0149 | 0.0188 | 0.0157 | 1.24 |
| Tl a | 0.3041 | 0.8094 | 0.2499 | 0.0124 | 0.0149 | 0.0217 | 0.0164 | 1.29 |

| T (K) | Mean U of O | Mean U of K | Mean U of Sb | Mean U of Au | Mean U of Tl |
| --- | --- | --- | --- | --- | --- |
| 0 | 0.0031 | 0.0033 | 0.0009 | 0.0011 | 0.0017 |
| 100 | 0.0042 | 0.0055 | 0.0020 | 0.0028 | 0.0055 |
| 200 | 0.0062 | 0.0096 | 0.0036 | 0.0053 | 0.0107 |
| 300 | 0.0084 | 0.0139 | 0.0053 | 0.0079 | 0.0160 |
| 400 | 0.0108 | 0.0184 | 0.0070 | 0.0105 | 0.0213 |
| 600 | 0.0157 | 0.0273 | 0.0104 | 0.0157 | 0.0319 |
| 900 | 0.0233 | 0.0409 | 0.0156 | 0.0235 | 0.0479 |

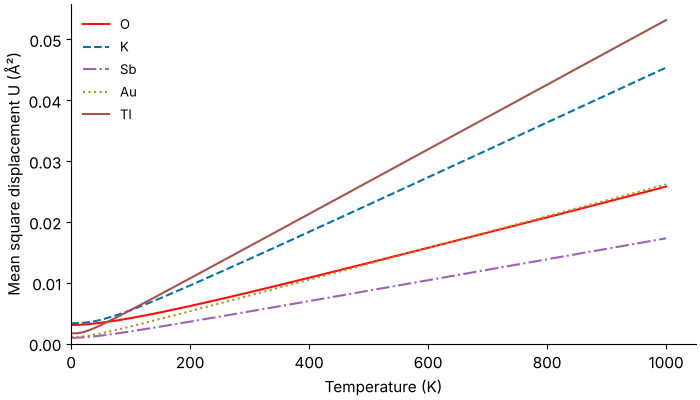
The harmonic mean square displacement along one direction in S28, averaged over directions and over each element's atoms. What remains at 0 K is zero-point motion.

#### The strongest X-ray line, worked through

For 0 0 1, d = 12.4529 Å, so 2θ = 7.09° and sin θ/λ = 0.0402 per Å. Each element's sum is over its atoms in the calculated cell of 60, and holds their phases and thermal factors.

| Element | f (electrons) | Sum, real part | Imaginary part |
| --- | --- | --- | --- |
| O | 7.87 | −0.004 | −1.318 |
| K | 18.46 | −0.001 | −3.828 |
| Sb | 50.29 | 0.002 | −0.458 |
| Au | 78.29 | −0.003 | 1.999 |
| Tl | 80.20 | −0.001 | 1.996 |

Adding f times each sum gives |F| = 212.5 electrons. The line's strength is |F|² times the number of equivalent reflections, 2, times the Lorentz and polarisation factor (1 + cos²2θ)/(sin²θ·cos θ) = 519.7. Neutrons have the same form without the factor 1 + cos²2θ.

#### Lines

From 2θ = 3.1° to 70°, 321 distinct reflections reach 1% of the strongest for X-rays or for neutrons. These are the 150 strongest. Reflections that overlap are listed apart.

| h k l | d (Å) | 2θ (°) | Equivalents | X-ray F (electrons) | X-ray strength (strongest = 100) | Neutron F (fm) | Neutron strength (strongest = 100) |
| --- | --- | --- | --- | --- | --- | --- | --- |
| 0 0 1 | 12.4529 | 7.09 | 2 | 212.5 | 100.0 | 8.5 | 3.4 |
| 0 1 0 | 8.1028 | 10.91 | 2 | 118.7 | 13.1 | 10.0 | 2.0 |
| 1 0 0 | 7.8969 | 11.20 | 2 | 67.8 | 4.1 | 6.5 | 0.8 |
| 1 1 0 | 7.8905 | 11.20 | 2 | 104.5 | 9.6 | 7.6 | 1.1 |
| 1 1 1 | 7.4131 | 11.93 | 2 | 108.4 | 9.1 | 8.3 | 1.1 |
| 0 1 1 | 6.7964 | 13.02 | 2 | 124.2 | 10.0 | 10.9 | 1.7 |
| 0 1 −1 | 6.7869 | 13.03 | 2 | 124.7 | 10.1 | 11.0 | 1.7 |
| 0 0 2 | 6.2265 | 14.21 | 2 | 253.1 | 34.9 | 92.2 | 100.0 |
| 1 1 −1 | 6.1058 | 14.50 | 2 | 114.4 | 6.8 | 9.2 | 1.0 |
| 1 1 2 | 5.4858 | 16.14 | 2 | 113.3 | 5.4 | 8.7 | 0.7 |
| 0 1 2 | 4.9408 | 17.94 | 2 | 127.3 | 5.5 | 10.6 | 0.8 |
| 0 1 −2 | 4.9335 | 17.97 | 2 | 127.7 | 5.5 | 10.7 | 0.8 |
| 1 −1 0 | 4.6388 | 19.12 | 2 | 248.6 | 18.3 | 48.3 | 15.4 |
| 1 2 0 | 4.6349 | 19.13 | 2 | 105.1 | 3.3 | 33.4 | 7.3 |
| 2 1 1 | 4.6217 | 19.19 | 2 | 98.2 | 2.8 | 31.9 | 6.7 |
| 1 2 1 | 4.5336 | 19.57 | 2 | 64.3 | 1.2 | 24.9 | 3.9 |
| 1 −1 1 | 4.5329 | 19.57 | 2 | 215.6 | 13.1 | 41.3 | 10.7 |
| 1 2 −1 | 4.1760 | 21.26 | 2 | 225.1 | 12.1 | 34.3 | 6.3 |
| 2 1 2 | 4.1679 | 21.30 | 2 | 243.9 | 14.1 | 36.5 | 7.1 |
| 0 0 3 | 4.1510 | 21.39 | 2 | 311.3 | 22.8 | 26.5 | 3.7 |
| 1 2 2 | 3.9635 | 22.41 | 2 | 393.8 | 33.1 | 68.4 | 22.6 |
| 1 −1 2 | 3.9602 | 22.43 | 2 | 231.0 | 11.4 | 51.5 | 12.8 |
| 2 1 −1 | 3.9526 | 22.48 | 2 | 417.6 | 37.0 | 71.5 | 24.5 |
| −1 1 2 | 3.5186 | 25.29 | 2 | 270.9 | 12.2 | 48.1 | 8.8 |
| 1 2 −2 | 3.5130 | 25.33 | 2 | 430.3 | 30.6 | 64.4 | 15.8 |
| 2 1 3 | 3.5090 | 25.36 | 2 | 453.6 | 33.9 | 67.6 | 17.4 |
| 1 2 3 | 3.3049 | 26.96 | 2 | 223.5 | 7.2 | 26.8 | 2.4 |
| 2 1 −2 | 3.2978 | 27.02 | 2 | 241.2 | 8.4 | 28.9 | 2.8 |
| 0 0 4 | 3.1132 | 28.65 | 2 | 720.5 | 66.0 | 16.6 | 0.8 |
| 1 −2 0 | 3.0518 | 29.24 | 2 | 249.9 | 7.6 | 32.0 | 3.0 |
| 3 1 1 | 3.0499 | 29.26 | 2 | 274.6 | 9.2 | 33.6 | 3.3 |
| 2 3 1 | 3.0460 | 29.30 | 2 | 225.1 | 6.1 | 27.4 | 2.2 |
| 1 −2 1 | 3.0207 | 29.55 | 2 | 254.7 | 7.7 | 32.7 | 3.0 |
| 2 3 0 | 3.0152 | 29.60 | 2 | 225.7 | 6.0 | 28.1 | 2.2 |
| 3 1 0 | 2.9626 | 30.14 | 2 | 267.3 | 8.2 | 33.1 | 3.0 |
| 3 1 2 | 2.9621 | 30.15 | 2 | 266.4 | 8.1 | 33.4 | 3.1 |
| −1 1 3 | 2.9202 | 30.59 | 2 | 272.3 | 8.2 | 38.7 | 4.0 |
| −1 2 1 | 2.9106 | 30.69 | 2 | 264.8 | 7.7 | 35.0 | 3.2 |
| 2 3 2 | 2.9053 | 30.75 | 2 | 232.6 | 5.9 | 29.4 | 2.3 |
| 1 −2 2 | 2.8316 | 31.57 | 2 | 265.9 | 7.3 | 35.6 | 3.2 |
| 2 3 −1 | 2.8273 | 31.62 | 2 | 238.2 | 5.8 | 30.6 | 2.3 |
| 1 −1 4 | 2.7458 | 32.58 | 2 | 245.6 | 5.8 | 21.7 | 1.1 |
| 3 1 −1 | 2.7393 | 32.66 | 2 | 268.5 | 6.9 | 34.3 | 2.8 |
| 3 1 3 | 2.7386 | 32.67 | 2 | 268.3 | 6.9 | 34.2 | 2.7 |
| 0 3 0 | 2.7009 | 33.14 | 2 | 436.2 | 17.7 | 19.4 | 0.9 |
| 3 0 1 | 2.6927 | 33.25 | 2 | 484.3 | 21.7 | 19.5 | 0.9 |
| 3 3 1 | 2.6913 | 33.26 | 2 | 461.2 | 19.6 | 4.2 | 0.0 |
| −1 2 2 | 2.6574 | 33.70 | 2 | 271.5 | 6.6 | 36.9 | 3.0 |
| 2 3 3 | 2.6532 | 33.76 | 2 | 239.7 | 5.1 | 30.6 | 2.1 |
| 0 3 1 | 2.6404 | 33.92 | 2 | 235.6 | 4.9 | 93.1 | 19.0 |
| 0 3 −1 | 2.6387 | 33.95 | 2 | 230.1 | 4.7 | 94.3 | 19.5 |
| 3 0 0 | 2.6323 | 34.03 | 2 | 230.1 | 4.6 | 94.8 | 19.6 |
| 3 0 2 | 2.6314 | 34.04 | 2 | 222.4 | 4.3 | 96.0 | 20.1 |
| 3 3 2 | 2.6309 | 34.05 | 2 | 132.7 | 1.5 | 82.2 | 14.7 |
| 3 3 0 | 2.6302 | 34.06 | 2 | 138.5 | 1.7 | 82.3 | 14.7 |
| 1 −2 3 | 2.5587 | 35.04 | 2 | 272.1 | 6.1 | 38.8 | 3.1 |
| 2 3 −2 | 2.5557 | 35.08 | 2 | 232.1 | 4.4 | 29.5 | 1.8 |
| 0 0 5 | 2.4906 | 36.03 | 2 | 209.5 | 3.4 | 60.7 | 7.3 |
| 0 3 2 | 2.4792 | 36.20 | 2 | 439.6 | 14.8 | 12.8 | 0.3 |
| 0 3 −2 | 2.4765 | 36.24 | 2 | 440.9 | 14.9 | 12.8 | 0.3 |
| 3 0 −1 | 2.4722 | 36.31 | 2 | 400.7 | 12.2 | 8.1 | 0.1 |
| 3 3 3 | 2.4710 | 36.33 | 2 | 395.8 | 11.9 | 18.7 | 0.7 |
| 3 0 3 | 2.4707 | 36.33 | 2 | 403.5 | 12.4 | 7.4 | 0.1 |
| 3 3 −1 | 2.4697 | 36.35 | 2 | 395.0 | 11.9 | 20.9 | 0.8 |
| 3 1 −2 | 2.4582 | 36.52 | 2 | 268.6 | 5.4 | 35.0 | 2.4 |
| 3 1 4 | 2.4574 | 36.54 | 2 | 268.3 | 5.4 | 35.2 | 2.4 |
| −1 2 3 | 2.3698 | 37.94 | 2 | 254.3 | 4.5 | 37.4 | 2.5 |
| 2 −2 1 | 2.3323 | 38.57 | 2 | 179.1 | 2.1 | 53.5 | 5.0 |
| 2 4 1 | 2.3315 | 38.58 | 2 | 86.8 | 0.5 | 74.9 | 9.7 |
| 4 2 1 | 2.3242 | 38.71 | 2 | 133.3 | 1.2 | 74.7 | 9.6 |
| 2 −2 2 | 2.2665 | 39.74 | 2 | 43.8 | 0.1 | 51.5 | 4.4 |
| 0 3 3 | 2.2655 | 39.76 | 2 | 67.1 | 0.3 | 136.0 | 30.4 |
| 0 3 −3 | 2.2623 | 39.81 | 2 | 76.2 | 0.4 | 136.6 | 30.6 |
| 3 0 −2 | 2.2599 | 39.86 | 2 | 24.2 | 0.0 | 134.4 | 29.5 |
| 3 3 4 | 2.2589 | 39.88 | 2 | 149.7 | 1.4 | 149.8 | 36.7 |
| 3 0 4 | 2.2582 | 39.89 | 2 | 31.6 | 0.1 | 134.5 | 29.5 |
| 3 3 −2 | 2.2574 | 39.90 | 2 | 145.5 | 1.3 | 148.7 | 36.1 |
| 4 2 3 | 2.2232 | 40.54 | 2 | 269.5 | 4.3 | 20.2 | 0.6 |
| 2 4 3 | 2.1409 | 42.18 | 2 | 335.8 | 6.2 | 49.2 | 3.6 |
| 4 2 −1 | 2.1344 | 42.31 | 2 | 350.9 | 6.7 | 50.1 | 3.7 |
| 0 0 6 | 2.0755 | 43.57 | 2 | 4.1 | 0.0 | 163.1 | 37.2 |
| 0 3 4 | 2.0417 | 44.33 | 2 | 484.1 | 11.5 | 132.8 | 23.9 |
| 0 3 −4 | 2.0386 | 44.40 | 2 | 483.9 | 11.4 | 132.8 | 23.8 |
| 3 0 −3 | 2.0374 | 44.43 | 2 | 529.2 | 13.6 | 139.8 | 26.4 |
| 3 3 5 | 2.0367 | 44.45 | 2 | 506.5 | 12.5 | 135.5 | 24.8 |
| 3 0 5 | 2.0358 | 44.47 | 2 | 529.8 | 13.6 | 139.8 | 26.4 |
| 3 3 −3 | 2.0353 | 44.48 | 2 | 506.0 | 12.4 | 135.8 | 24.9 |
| 2 −2 4 | 1.9801 | 45.79 | 2 | 296.1 | 4.0 | 62.1 | 4.9 |
| −2 2 3 | 1.9265 | 47.14 | 2 | 326.3 | 4.5 | 86.9 | 9.2 |
| 2 4 −3 | 1.9234 | 47.22 | 2 | 180.2 | 1.4 | 64.8 | 5.1 |
| 4 2 5 | 1.9206 | 47.29 | 2 | 186.0 | 1.5 | 62.2 | 4.7 |
| 0 3 5 | 1.8324 | 49.72 | 2 | 215.0 | 1.7 | 68.8 | 5.3 |
| 0 3 −5 | 1.8296 | 49.80 | 2 | 204.9 | 1.6 | 65.6 | 4.8 |
| 3 0 −4 | 1.8291 | 49.81 | 2 | 201.9 | 1.5 | 68.4 | 5.2 |
| 3 0 6 | 1.8276 | 49.86 | 2 | 184.8 | 1.3 | 63.9 | 4.5 |
| 2 4 5 | 1.8138 | 50.26 | 2 | 113.7 | 0.5 | 60.0 | 3.9 |
| 2 −2 5 | 1.8120 | 50.32 | 2 | 250.2 | 2.3 | 83.3 | 7.6 |
| 2 1 7 | 1.8114 | 50.33 | 2 | 333.0 | 4.1 | 44.1 | 2.1 |
| 4 2 −3 | 1.8093 | 50.39 | 2 | 148.0 | 0.8 | 58.4 | 3.7 |
| 0 0 7 | 1.7790 | 51.32 | 2 | 339.3 | 4.0 | 18.5 | 0.4 |
| −1 4 1 | 1.7377 | 52.63 | 2 | 149.9 | 0.7 | 63.3 | 4.1 |
| 1 5 −1 | 1.7364 | 52.67 | 2 | 127.0 | 0.5 | 65.9 | 4.4 |
| 4 −1 0 | 1.7339 | 52.75 | 2 | 232.2 | 1.8 | 77.4 | 6.1 |
| 5 4 3 | 1.7305 | 52.86 | 2 | 162.1 | 0.9 | 67.7 | 4.6 |
| 4 −1 3 | 1.7166 | 53.32 | 2 | 261.9 | 2.2 | 66.5 | 4.4 |
| 5 1 4 | 1.6725 | 54.85 | 2 | 253.2 | 1.9 | 65.7 | 4.1 |
| 2 4 6 | 1.6525 | 55.57 | 2 | 211.6 | 1.3 | 77.0 | 5.5 |
| 4 5 4 | 1.6500 | 55.66 | 2 | 49.8 | 0.1 | 68.4 | 4.3 |
| 4 2 −4 | 1.6489 | 55.70 | 2 | 241.5 | 1.7 | 78.4 | 5.7 |
| 5 1 −1 | 1.6485 | 55.72 | 2 | 90.1 | 0.2 | 73.1 | 4.9 |
| 0 3 6 | 1.6469 | 55.77 | 2 | 500.2 | 7.3 | 145.3 | 19.5 |
| 0 3 −6 | 1.6445 | 55.86 | 2 | 499.2 | 7.2 | 145.0 | 19.4 |
| 3 0 −5 | 1.6445 | 55.86 | 2 | 467.2 | 6.3 | 140.9 | 18.3 |
| 3 3 7 | 1.6441 | 55.88 | 2 | 461.8 | 6.2 | 139.9 | 18.0 |
| 3 0 7 | 1.6432 | 55.91 | 2 | 469.7 | 6.4 | 142.4 | 18.7 |
| 3 3 −5 | 1.6430 | 55.92 | 2 | 459.8 | 6.1 | 139.6 | 17.9 |
| −2 2 5 | 1.6021 | 57.48 | 2 | 133.4 | 0.5 | 95.8 | 8.1 |
| 2 4 −5 | 1.5995 | 57.58 | 2 | 251.2 | 1.7 | 109.1 | 10.5 |
| −1 4 3 | 1.5991 | 57.59 | 2 | 247.5 | 1.7 | 66.8 | 3.9 |
| 4 2 7 | 1.5982 | 57.63 | 2 | 269.5 | 2.0 | 108.0 | 10.2 |
| 1 5 −3 | 1.5969 | 57.68 | 2 | 259.5 | 1.8 | 67.0 | 3.9 |
| 4 5 −2 | 1.5939 | 57.80 | 2 | 221.8 | 1.3 | 69.1 | 4.2 |
| 5 1 5 | 1.5930 | 57.84 | 2 | 189.7 | 1.0 | 70.0 | 4.3 |
| 3 −3 1 | 1.5581 | 59.26 | 2 | 537.8 | 7.3 | 207.7 | 36.3 |
| 3 6 1 | 1.5573 | 59.29 | 2 | 640.2 | 10.4 | 222.5 | 41.6 |
| 0 0 8 | 1.5566 | 59.32 | 2 | 569.0 | 8.2 | 66.8 | 3.7 |
| 6 3 2 | 1.5525 | 59.49 | 2 | 625.7 | 9.8 | 223.1 | 41.6 |
| −3 3 1 | 1.5119 | 61.26 | 2 | 372.5 | 3.3 | 98.2 | 7.7 |
| 3 6 3 | 1.5112 | 61.29 | 2 | 285.5 | 1.9 | 81.4 | 5.3 |
| 3 −3 3 | 1.5110 | 61.30 | 2 | 370.1 | 3.2 | 92.6 | 6.9 |
| 3 6 −1 | 1.5103 | 61.33 | 2 | 285.8 | 1.9 | 83.3 | 5.5 |
| 6 3 0 | 1.5064 | 61.51 | 2 | 276.0 | 1.8 | 82.4 | 5.4 |
| 6 3 4 | 1.5064 | 61.51 | 2 | 279.6 | 1.8 | 85.4 | 5.8 |
| 2 4 7 | 1.5052 | 61.56 | 2 | 311.2 | 2.3 | 104.9 | 8.7 |
| 2 −2 7 | 1.5036 | 61.64 | 2 | 191.4 | 0.8 | 88.1 | 6.2 |
| 4 2 −5 | 1.5024 | 61.69 | 2 | 318.8 | 2.4 | 103.0 | 8.4 |
| 0 3 7 | 1.4867 | 62.41 | 2 | 158.7 | 0.6 | 115.6 | 10.4 |
| 3 0 −6 | 1.4849 | 62.50 | 2 | 186.4 | 0.8 | 118.1 | 10.8 |
| 0 3 −7 | 1.4846 | 62.51 | 2 | 152.7 | 0.5 | 115.8 | 10.4 |
| 3 3 8 | 1.4846 | 62.51 | 2 | 102.2 | 0.2 | 105.3 | 8.6 |
| 3 0 8 | 1.4837 | 62.55 | 2 | 184.3 | 0.8 | 119.3 | 11.0 |
| 3 3 −6 | 1.4836 | 62.56 | 2 | 108.7 | 0.3 | 106.0 | 8.7 |
| 3 6 5 | 1.3935 | 67.12 | 2 | 455.1 | 4.0 | 20.9 | 0.3 |
| 3 6 −3 | 1.3920 | 67.20 | 2 | 455.6 | 4.0 | 22.3 | 0.3 |
| 6 3 −2 | 1.3894 | 67.34 | 2 | 437.0 | 3.7 | 12.7 | 0.1 |
| 6 3 6 | 1.3893 | 67.35 | 2 | 437.0 | 3.7 | 13.0 | 0.1 |
| 2 −2 8 | 1.3729 | 68.26 | 2 | 276.3 | 1.4 | 88.6 | 5.4 |
| 3 0 −7 | 1.3481 | 69.69 | 2 | 316.6 | 1.8 | 75.2 | 3.8 |
| 3 3 9 | 1.3479 | 69.71 | 2 | 307.3 | 1.7 | 82.5 | 4.5 |
| 3 3 −7 | 1.3470 | 69.76 | 2 | 306.3 | 1.7 | 83.9 | 4.7 |

### Limits

As a test, six supercells were drawn from the harmonic phonons' own distribution of displacements, with zero-point motion. This is the rms force that the harmonic constants miss in them, as a share of the whole, at the first of 100, 300 and 600 K where it passes 40%. The test's supercell is smaller than the phonons', and has harmonic constants of its own. A large share need not shift an element's mean frequency much.

| T (K) | All atoms of S28 | O | K | Sb | Au | Tl |
| --- | --- | --- | --- | --- | --- | --- |
| 600 | 25% | 24% | 34% | 24% | 34% | 54% |

Texture, absorption, anomalous scattering and diffuse scattering are left out. With the force constants interpolated between the supercell's own wave vectors, S28 has imaginary modes down to 0.54i THz, which are left out of any sum that meets them. At q = (0, 0, 1/2) in the conventional cell's reciprocal axes, interpolation gives 0.54i THz, and a supercell that holds that wave vector gives 0.62 THz. So that mode is an artefact of the interpolation. False softness tends to overstate the atoms' thermal motion, and makes other values that hang on the lowest modes less sure. For Tl in S28 54% of the rms force isn't harmonic at 600 K, so that element's motion is rough from there. No separate long-range electric term is added to the phonons, so the splitting of longitudinal from transverse optical modes is missing at Γ and rough near it.

## Local structure and the atoms' vibrations of polymorph S28

The phonons here are calculated in the learned interatomic potential that was used for the structure search.

Total scattering and X-ray absorption fine structure see distances between atoms, blurred by vibration. Neighbours tend to move together, so the blur is less than their separate motions would give. For two atoms joined by the unit vector d, the mean square relative displacement is σ² = d·U₁·d + d·U₂·d − 2⟨(d·u₁)(d·u₂)⟩, where U is an atom's own mean square displacement and the last term is summed over all the phonons with their phases.

### Polymorph S28

The phonons are the learned potential's, from a supercell of 2700 atoms and a mesh of 8×8×4 wave vectors. Distances are those of its static structure, with no thermal expansion.

#### Near contacts

Each row is a set of contacts that symmetry makes equal, in the first shell of its two elements. Two elements are listed if their shortest distance is within 1.25 times the larger of their nearest-neighbour distances. A shell ends at the widest gap in their distances that begins within 1.35 times the shortest. σ² is in Å². The last column is the share of the two atoms' separate motion at 300 K that their moving together removes.

| Pair | Length (Å) | In the primitive cell | σ² at 20 K | σ² at 100 K | σ² at 200 K | σ² at 300 K | σ² at 450 K | σ² at 600 K | Correlation |
| --- | --- | --- | --- | --- | --- | --- | --- | --- | --- |
| K–O | 2.548 | 1 | 0.0045 | 0.0050 | 0.0069 | 0.0091 | 0.0128 | 0.0166 | 51% |
| K–O | 2.548 | 1 | 0.0045 | 0.0051 | 0.0069 | 0.0091 | 0.0128 | 0.0166 | 53% |
| K–O | 2.551 | 1 | 0.0045 | 0.0051 | 0.0070 | 0.0093 | 0.0131 | 0.0170 | 51% |
| K–O | 2.560 | 1 | 0.0045 | 0.0051 | 0.0070 | 0.0093 | 0.0130 | 0.0169 | 49% |
| K–O | 2.560 | 1 | 0.0046 | 0.0052 | 0.0072 | 0.0096 | 0.0135 | 0.0176 | 50% |
| K–O | 2.561 | 1 | 0.0046 | 0.0052 | 0.0071 | 0.0095 | 0.0134 | 0.0174 | 48% |
| K–O | 2.562 | 1 | 0.0046 | 0.0052 | 0.0071 | 0.0095 | 0.0134 | 0.0174 | 53% |
| K–O | 2.563 | 1 | 0.0046 | 0.0052 | 0.0072 | 0.0097 | 0.0137 | 0.0178 | 50% |
| K–O | 2.564 | 1 | 0.0046 | 0.0052 | 0.0072 | 0.0095 | 0.0134 | 0.0175 | 51% |
| K–O | 2.566 | 1 | 0.0046 | 0.0053 | 0.0074 | 0.0099 | 0.0140 | 0.0182 | 51% |
| K–O | 2.566 | 1 | 0.0046 | 0.0053 | 0.0073 | 0.0097 | 0.0137 | 0.0179 | 53% |
| K–O | 2.566 | 1 | 0.0046 | 0.0052 | 0.0072 | 0.0096 | 0.0136 | 0.0177 | 48% |
| K–O | 2.568 | 1 | 0.0046 | 0.0053 | 0.0072 | 0.0097 | 0.0136 | 0.0177 | 50% |
| K–O | 2.572 | 1 | 0.0046 | 0.0053 | 0.0074 | 0.0099 | 0.0140 | 0.0182 | 50% |
| K–O | 2.573 | 1 | 0.0046 | 0.0053 | 0.0074 | 0.0099 | 0.0139 | 0.0182 | 46% |
| K–O | 2.586 | 1 | 0.0047 | 0.0055 | 0.0078 | 0.0105 | 0.0148 | 0.0193 | 44% |
| K–O | 2.586 | 1 | 0.0047 | 0.0054 | 0.0076 | 0.0101 | 0.0143 | 0.0186 | 48% |
| K–O | 2.610 | 1 | 0.0047 | 0.0054 | 0.0075 | 0.0101 | 0.0142 | 0.0185 | 46% |
| K–O | 2.614 | 1 | 0.0049 | 0.0057 | 0.0081 | 0.0109 | 0.0155 | 0.0203 | 44% |
| K–O | 2.643 | 1 | 0.0048 | 0.0057 | 0.0081 | 0.0109 | 0.0154 | 0.0201 | 41% |
| K–O | 2.657 | 1 | 0.0049 | 0.0060 | 0.0087 | 0.0118 | 0.0168 | 0.0219 | 42% |
| K–O | 2.666 | 1 | 0.0050 | 0.0061 | 0.0087 | 0.0118 | 0.0169 | 0.0221 | 39% |
| K–O | 2.675 | 1 | 0.0050 | 0.0061 | 0.0088 | 0.0120 | 0.0171 | 0.0224 | 37% |
| K–O | 2.678 | 1 | 0.0051 | 0.0062 | 0.0090 | 0.0122 | 0.0174 | 0.0228 | 40% |
| K–O | 2.790 | 1 | 0.0063 | 0.0092 | 0.0150 | 0.0213 | 0.0310 | 0.0410 | 23% |
| K–O | 2.799 | 1 | 0.0064 | 0.0096 | 0.0158 | 0.0224 | 0.0328 | 0.0433 | 22% |
| K–O | 2.800 | 1 | 0.0055 | 0.0067 | 0.0098 | 0.0134 | 0.0192 | 0.0252 | 28% |
| K–O | 2.802 | 1 | 0.0055 | 0.0067 | 0.0098 | 0.0135 | 0.0193 | 0.0254 | 28% |
| K–O | 2.804 | 1 | 0.0054 | 0.0066 | 0.0097 | 0.0133 | 0.0191 | 0.0250 | 29% |
| K–O | 2.810 | 1 | 0.0056 | 0.0069 | 0.0102 | 0.0141 | 0.0203 | 0.0266 | 28% |
| K–O | 2.834 | 1 | 0.0056 | 0.0068 | 0.0100 | 0.0138 | 0.0198 | 0.0260 | 25% |
| K–O | 2.840 | 1 | 0.0056 | 0.0070 | 0.0105 | 0.0145 | 0.0209 | 0.0274 | 27% |
| K–O | 2.842 | 1 | 0.0057 | 0.0072 | 0.0108 | 0.0150 | 0.0215 | 0.0283 | 25% |
| K–O | 2.852 | 1 | 0.0057 | 0.0072 | 0.0108 | 0.0149 | 0.0215 | 0.0282 | 24% |
| K–O | 2.855 | 1 | 0.0058 | 0.0072 | 0.0109 | 0.0151 | 0.0218 | 0.0286 | 26% |
| K–O | 2.859 | 1 | 0.0057 | 0.0072 | 0.0108 | 0.0150 | 0.0216 | 0.0283 | 24% |
| K–O | 2.865 | 1 | 0.0056 | 0.0071 | 0.0106 | 0.0147 | 0.0211 | 0.0277 | 24% |
| K–O | 2.867 | 1 | 0.0057 | 0.0071 | 0.0107 | 0.0148 | 0.0212 | 0.0279 | 24% |
| K–O | 2.872 | 1 | 0.0059 | 0.0074 | 0.0112 | 0.0156 | 0.0225 | 0.0296 | 22% |
| K–O | 2.873 | 1 | 0.0057 | 0.0072 | 0.0109 | 0.0151 | 0.0217 | 0.0285 | 23% |
| K–O | 2.894 | 1 | 0.0056 | 0.0071 | 0.0108 | 0.0150 | 0.0216 | 0.0283 | 22% |
| K–O | 2.898 | 1 | 0.0058 | 0.0074 | 0.0112 | 0.0156 | 0.0225 | 0.0296 | 22% |
| K–O | 2.917 | 1 | 0.0059 | 0.0076 | 0.0115 | 0.0161 | 0.0232 | 0.0305 | 19% |
| K–O | 2.946 | 1 | 0.0066 | 0.0099 | 0.0163 | 0.0233 | 0.0340 | 0.0449 | 13% |
| K–O | 2.954 | 1 | 0.0067 | 0.0102 | 0.0169 | 0.0242 | 0.0354 | 0.0467 | 10% |
| K–O | 2.977 | 1 | 0.0079 | 0.0137 | 0.0240 | 0.0348 | 0.0514 | 0.0681 | 9% |
| K–O | 2.980 | 1 | 0.0079 | 0.0136 | 0.0237 | 0.0344 | 0.0507 | 0.0672 | 9% |
| K–O | 2.993 | 1 | 0.0061 | 0.0081 | 0.0126 | 0.0177 | 0.0257 | 0.0338 | 16% |
| Sb–O | 1.957 | 1 | 0.0020 | 0.0020 | 0.0021 | 0.0023 | 0.0028 | 0.0034 | 80% |
| Sb–O | 1.960 | 1 | 0.0020 | 0.0020 | 0.0021 | 0.0023 | 0.0028 | 0.0035 | 77% |
| Sb–O | 1.963 | 1 | 0.0020 | 0.0020 | 0.0021 | 0.0023 | 0.0029 | 0.0035 | 82% |
| Sb–O | 1.965 | 1 | 0.0020 | 0.0020 | 0.0021 | 0.0024 | 0.0029 | 0.0035 | 77% |
| Sb–O | 1.967 | 1 | 0.0020 | 0.0020 | 0.0022 | 0.0024 | 0.0029 | 0.0036 | 80% |
| Sb–O | 1.968 | 1 | 0.0020 | 0.0020 | 0.0021 | 0.0024 | 0.0029 | 0.0036 | 77% |
| Sb–O | 1.968 | 1 | 0.0020 | 0.0020 | 0.0021 | 0.0024 | 0.0029 | 0.0035 | 82% |
| Sb–O | 1.971 | 1 | 0.0020 | 0.0020 | 0.0022 | 0.0024 | 0.0030 | 0.0037 | 80% |
| Sb–O | 1.972 | 1 | 0.0020 | 0.0020 | 0.0022 | 0.0024 | 0.0030 | 0.0036 | 79% |
| Sb–O | 1.972 | 1 | 0.0020 | 0.0021 | 0.0022 | 0.0024 | 0.0030 | 0.0037 | 80% |
| Sb–O | 1.972 | 1 | 0.0020 | 0.0021 | 0.0022 | 0.0024 | 0.0030 | 0.0037 | 76% |
| Sb–O | 1.973 | 1 | 0.0020 | 0.0021 | 0.0022 | 0.0024 | 0.0030 | 0.0037 | 80% |
| Sb–O | 1.974 | 1 | 0.0020 | 0.0020 | 0.0022 | 0.0024 | 0.0030 | 0.0036 | 80% |
| Sb–O | 1.974 | 1 | 0.0020 | 0.0021 | 0.0022 | 0.0024 | 0.0030 | 0.0037 | 77% |
| Sb–O | 1.976 | 1 | 0.0020 | 0.0021 | 0.0022 | 0.0025 | 0.0030 | 0.0037 | 76% |
| Sb–O | 1.976 | 1 | 0.0020 | 0.0021 | 0.0022 | 0.0025 | 0.0030 | 0.0037 | 78% |
| Sb–O | 1.977 | 1 | 0.0021 | 0.0021 | 0.0022 | 0.0025 | 0.0031 | 0.0037 | 76% |
| Sb–O | 1.978 | 1 | 0.0020 | 0.0021 | 0.0022 | 0.0025 | 0.0030 | 0.0037 | 80% |
| Sb–O | 1.978 | 1 | 0.0020 | 0.0021 | 0.0022 | 0.0025 | 0.0030 | 0.0037 | 78% |
| Sb–O | 1.979 | 1 | 0.0021 | 0.0021 | 0.0022 | 0.0025 | 0.0031 | 0.0038 | 81% |
| Sb–O | 1.980 | 1 | 0.0021 | 0.0021 | 0.0022 | 0.0025 | 0.0031 | 0.0038 | 78% |
| Sb–O | 1.980 | 1 | 0.0021 | 0.0021 | 0.0022 | 0.0025 | 0.0031 | 0.0038 | 78% |
| Sb–O | 1.981 | 1 | 0.0021 | 0.0021 | 0.0022 | 0.0025 | 0.0031 | 0.0038 | 77% |
| Sb–O | 1.981 | 1 | 0.0021 | 0.0021 | 0.0022 | 0.0025 | 0.0031 | 0.0038 | 81% |
| Sb–O | 1.981 | 1 | 0.0021 | 0.0021 | 0.0022 | 0.0025 | 0.0031 | 0.0038 | 78% |
| Sb–O | 1.981 | 1 | 0.0021 | 0.0021 | 0.0022 | 0.0025 | 0.0031 | 0.0038 | 78% |
| Sb–O | 1.982 | 1 | 0.0021 | 0.0021 | 0.0022 | 0.0025 | 0.0031 | 0.0038 | 80% |
| Sb–O | 1.983 | 1 | 0.0021 | 0.0021 | 0.0023 | 0.0025 | 0.0032 | 0.0039 | 77% |
| Sb–O | 1.983 | 1 | 0.0021 | 0.0021 | 0.0022 | 0.0025 | 0.0031 | 0.0038 | 77% |
| Sb–O | 1.984 | 1 | 0.0021 | 0.0021 | 0.0022 | 0.0025 | 0.0031 | 0.0038 | 77% |
| Sb–O | 1.985 | 1 | 0.0021 | 0.0021 | 0.0023 | 0.0025 | 0.0032 | 0.0039 | 81% |
| Sb–O | 1.985 | 1 | 0.0021 | 0.0021 | 0.0023 | 0.0026 | 0.0032 | 0.0039 | 76% |
| Sb–O | 1.985 | 1 | 0.0021 | 0.0021 | 0.0023 | 0.0025 | 0.0032 | 0.0039 | 78% |
| Sb–O | 1.986 | 1 | 0.0021 | 0.0021 | 0.0023 | 0.0026 | 0.0032 | 0.0039 | 77% |
| Sb–O | 1.986 | 1 | 0.0021 | 0.0021 | 0.0023 | 0.0026 | 0.0032 | 0.0039 | 78% |
| Sb–O | 1.987 | 1 | 0.0021 | 0.0021 | 0.0023 | 0.0026 | 0.0032 | 0.0039 | 78% |
| Sb–O | 1.987 | 1 | 0.0021 | 0.0021 | 0.0023 | 0.0026 | 0.0032 | 0.0039 | 78% |
| Sb–O | 1.989 | 1 | 0.0021 | 0.0021 | 0.0023 | 0.0026 | 0.0032 | 0.0040 | 77% |
| Sb–O | 1.990 | 1 | 0.0021 | 0.0022 | 0.0023 | 0.0026 | 0.0033 | 0.0040 | 78% |
| Sb–O | 1.991 | 1 | 0.0021 | 0.0022 | 0.0023 | 0.0026 | 0.0033 | 0.0040 | 77% |
| Sb–O | 1.991 | 1 | 0.0021 | 0.0021 | 0.0023 | 0.0026 | 0.0032 | 0.0040 | 80% |
| Sb–O | 1.992 | 1 | 0.0021 | 0.0022 | 0.0023 | 0.0026 | 0.0033 | 0.0040 | 76% |
| Sb–O | 1.992 | 1 | 0.0021 | 0.0022 | 0.0023 | 0.0026 | 0.0033 | 0.0040 | 77% |
| Sb–O | 1.992 | 1 | 0.0021 | 0.0022 | 0.0023 | 0.0026 | 0.0033 | 0.0040 | 78% |
| Sb–O | 1.994 | 1 | 0.0022 | 0.0022 | 0.0023 | 0.0027 | 0.0033 | 0.0041 | 77% |
| Sb–O | 1.994 | 1 | 0.0021 | 0.0022 | 0.0023 | 0.0026 | 0.0033 | 0.0040 | 76% |
| Sb–O | 1.995 | 1 | 0.0022 | 0.0022 | 0.0023 | 0.0027 | 0.0033 | 0.0041 | 76% |
| Sb–O | 1.996 | 1 | 0.0022 | 0.0022 | 0.0024 | 0.0027 | 0.0033 | 0.0041 | 76% |
| Sb–O | 1.996 | 1 | 0.0021 | 0.0022 | 0.0023 | 0.0027 | 0.0033 | 0.0041 | 76% |
| Sb–O | 1.996 | 1 | 0.0021 | 0.0022 | 0.0023 | 0.0026 | 0.0033 | 0.0041 | 77% |
| Sb–O | 1.997 | 1 | 0.0022 | 0.0022 | 0.0023 | 0.0027 | 0.0033 | 0.0041 | 77% |
| Sb–O | 1.997 | 1 | 0.0022 | 0.0022 | 0.0024 | 0.0027 | 0.0034 | 0.0041 | 80% |
| Sb–O | 1.999 | 1 | 0.0022 | 0.0022 | 0.0024 | 0.0027 | 0.0034 | 0.0041 | 75% |
| Sb–O | 1.999 | 1 | 0.0022 | 0.0022 | 0.0024 | 0.0027 | 0.0034 | 0.0042 | 77% |
| Sb–O | 2.000 | 1 | 0.0022 | 0.0022 | 0.0024 | 0.0027 | 0.0034 | 0.0042 | 78% |
| Sb–O | 2.000 | 1 | 0.0022 | 0.0022 | 0.0024 | 0.0027 | 0.0034 | 0.0042 | 76% |
| Sb–O | 2.000 | 1 | 0.0022 | 0.0022 | 0.0024 | 0.0027 | 0.0034 | 0.0042 | 77% |
| Sb–O | 2.002 | 1 | 0.0022 | 0.0022 | 0.0024 | 0.0027 | 0.0034 | 0.0043 | 78% |
| Sb–O | 2.004 | 1 | 0.0022 | 0.0022 | 0.0024 | 0.0027 | 0.0034 | 0.0042 | 77% |
| Sb–O | 2.006 | 1 | 0.0022 | 0.0023 | 0.0024 | 0.0028 | 0.0035 | 0.0043 | 80% |
| Sb–O | 2.007 | 1 | 0.0022 | 0.0022 | 0.0024 | 0.0028 | 0.0035 | 0.0043 | 79% |
| Sb–O | 2.007 | 1 | 0.0022 | 0.0023 | 0.0024 | 0.0028 | 0.0035 | 0.0043 | 76% |
| Sb–O | 2.010 | 1 | 0.0022 | 0.0023 | 0.0025 | 0.0028 | 0.0036 | 0.0044 | 75% |
| Sb–O | 2.012 | 1 | 0.0023 | 0.0023 | 0.0025 | 0.0028 | 0.0036 | 0.0044 | 75% |
| Sb–O | 2.023 | 1 | 0.0022 | 0.0023 | 0.0025 | 0.0029 | 0.0037 | 0.0046 | 75% |
| Sb–O | 2.026 | 1 | 0.0022 | 0.0023 | 0.0025 | 0.0029 | 0.0037 | 0.0046 | 72% |
| Sb–O | 2.040 | 1 | 0.0023 | 0.0024 | 0.0026 | 0.0031 | 0.0040 | 0.0050 | 77% |
| Sb–O | 2.041 | 1 | 0.0023 | 0.0024 | 0.0026 | 0.0031 | 0.0040 | 0.0050 | 75% |
| Sb–O | 2.044 | 1 | 0.0023 | 0.0024 | 0.0027 | 0.0031 | 0.0040 | 0.0050 | 76% |
| Sb–O | 2.046 | 1 | 0.0023 | 0.0024 | 0.0027 | 0.0032 | 0.0041 | 0.0051 | 71% |
| Sb–O | 2.060 | 1 | 0.0024 | 0.0025 | 0.0028 | 0.0033 | 0.0043 | 0.0054 | 72% |
| Sb–O | 2.063 | 1 | 0.0024 | 0.0025 | 0.0028 | 0.0034 | 0.0044 | 0.0055 | 70% |
| Au–O | 2.008 | 1 | 0.0019 | 0.0019 | 0.0021 | 0.0024 | 0.0030 | 0.0036 | 80% |
| Au–O | 2.009 | 1 | 0.0019 | 0.0019 | 0.0021 | 0.0024 | 0.0030 | 0.0036 | 80% |
| Au–O | 2.015 | 1 | 0.0019 | 0.0019 | 0.0021 | 0.0024 | 0.0031 | 0.0038 | 79% |
| Au–O | 2.016 | 1 | 0.0019 | 0.0019 | 0.0021 | 0.0025 | 0.0031 | 0.0038 | 79% |
| Tl–O | 2.590 | 1 | 0.0034 | 0.0056 | 0.0091 | 0.0128 | 0.0186 | 0.0245 | 38% |
| Tl–O | 2.599 | 1 | 0.0035 | 0.0057 | 0.0093 | 0.0131 | 0.0190 | 0.0250 | 36% |
| Tl–O | 2.603 | 1 | 0.0035 | 0.0057 | 0.0093 | 0.0132 | 0.0191 | 0.0251 | 38% |
| Tl–O | 2.606 | 1 | 0.0035 | 0.0057 | 0.0094 | 0.0132 | 0.0191 | 0.0252 | 35% |
| Tl–O | 2.880 | 1 | 0.0040 | 0.0071 | 0.0121 | 0.0173 | 0.0253 | 0.0334 | 18% |
| Tl–O | 2.887 | 1 | 0.0040 | 0.0073 | 0.0124 | 0.0178 | 0.0261 | 0.0344 | 14% |
| Tl–O | 2.896 | 1 | 0.0040 | 0.0072 | 0.0121 | 0.0173 | 0.0254 | 0.0335 | 16% |
| Tl–O | 2.902 | 1 | 0.0040 | 0.0074 | 0.0125 | 0.0179 | 0.0262 | 0.0346 | 15% |
| Tl–O | 3.044 | 1 | 0.0064 | 0.0109 | 0.0186 | 0.0268 | 0.0395 | 0.0523 | 12% |
| Tl–O | 3.048 | 1 | 0.0065 | 0.0106 | 0.0180 | 0.0260 | 0.0382 | 0.0506 | 14% |
| Tl–O | 3.052 | 1 | 0.0064 | 0.0109 | 0.0185 | 0.0267 | 0.0393 | 0.0521 | 11% |
| Tl–O | 3.058 | 1 | 0.0065 | 0.0108 | 0.0183 | 0.0264 | 0.0388 | 0.0514 | 14% |
| K–K | 3.181 | 1 | 0.0052 | 0.0066 | 0.0104 | 0.0148 | 0.0217 | 0.0286 | 38% |
| K–K | 3.185 | 1 | 0.0053 | 0.0068 | 0.0108 | 0.0154 | 0.0225 | 0.0297 | 43% |
| K–K | 3.207 | 1 | 0.0053 | 0.0068 | 0.0109 | 0.0155 | 0.0227 | 0.0300 | 37% |
| K–K | 3.213 | 1 | 0.0053 | 0.0069 | 0.0111 | 0.0158 | 0.0231 | 0.0305 | 38% |
| K–K | 3.221 | 1 | 0.0053 | 0.0069 | 0.0110 | 0.0157 | 0.0230 | 0.0304 | 40% |
| K–K | 3.236 | 1 | 0.0053 | 0.0069 | 0.0111 | 0.0159 | 0.0232 | 0.0307 | 37% |
| K–K | 3.239 | 1 | 0.0055 | 0.0072 | 0.0115 | 0.0165 | 0.0242 | 0.0320 | 37% |
| K–K | 3.260 | 1 | 0.0054 | 0.0071 | 0.0114 | 0.0162 | 0.0238 | 0.0314 | 39% |
| K–K | 3.273 | 1 | 0.0055 | 0.0071 | 0.0115 | 0.0164 | 0.0241 | 0.0318 | 35% |
| K–K | 3.296 | 1 | 0.0059 | 0.0079 | 0.0130 | 0.0186 | 0.0274 | 0.0362 | 39% |
| Tl–Au | 3.008 | 1 | 0.0025 | 0.0055 | 0.0105 | 0.0156 | 0.0232 | 0.0309 | 46% |
| Tl–Au | 3.009 | 1 | 0.0023 | 0.0050 | 0.0093 | 0.0138 | 0.0206 | 0.0274 | 50% |
| Tl–Au | 3.746 | 1 | 0.0033 | 0.0092 | 0.0178 | 0.0265 | 0.0397 | 0.0528 | 6% |
| Tl–Au | 4.033 | 1 | 0.0032 | 0.0088 | 0.0170 | 0.0254 | 0.0380 | 0.0506 | 11% |

Where a shell is narrow, a measurement sees its thermal σ² and the static variance of its lengths added together. By kind, and split at any gap of over 0.2 Å, these are:

| Pair | Contacts in the primitive cell | Mean length (Å) | Static variance (Å²) | Thermal σ² at 20 K (Å²) | At 300 K | Range of lengths (Å) | Range of σ² at 300 K |
| --- | --- | --- | --- | --- | --- | --- | --- |
| K–O | 48 | 2.731 | 0.0226 | 0.0053 | 0.0140 | 2.548 to 2.993 | 0.0091 to 0.0348 |
| Sb–O | 72 | 1.992 | 0.0005 | 0.0021 | 0.0026 | 1.957 to 2.063 | 0.0023 to 0.0034 |
| Au–O | 4 | 2.012 | 0.0000 | 0.0019 | 0.0024 | 2.008 to 2.016 | 0.0024 to 0.0025 |
| Tl–O from 2.59 Å | 4 | 2.599 | 0.0000 | 0.0035 | 0.0131 | 2.590 to 2.606 | 0.0128 to 0.0132 |
| Tl–O from 2.88 Å | 8 | 2.971 | 0.0064 | 0.0052 | 0.0220 | 2.880 to 3.058 | 0.0173 to 0.0268 |
| K–K | 10 | 3.231 | 0.0013 | 0.0054 | 0.0161 | 3.181 to 3.296 | 0.0148 to 0.0186 |
| Tl–Au from 3.01 Å | 2 | 3.008 | 0.0000 | 0.0024 | 0.0147 | 3.008 to 3.009 | 0.0138 to 0.0156 |
| Tl–Au from 3.75 Å | 1 | 3.746 | 0.0000 | 0.0033 | 0.0265 | 3.746 to 3.746 | 0.0265 to 0.0265 |
| Tl–Au from 4.03 Å | 1 | 4.033 | 0.0000 | 0.0032 | 0.0254 | 4.033 to 4.033 | 0.0254 to 0.0254 |

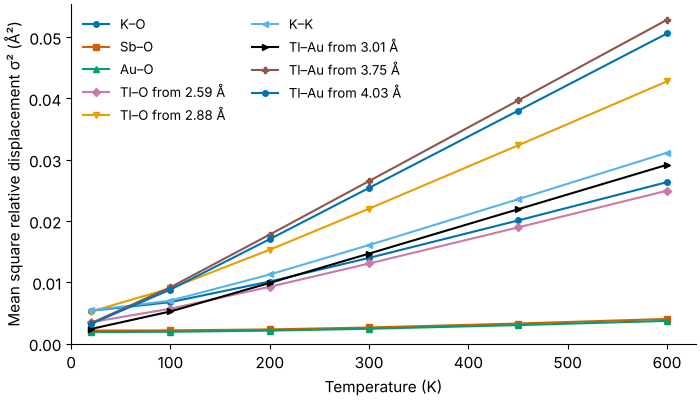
The mean σ² of each kind of near contact in S28. A stiff bond has a small value that rises slowly.

#### Pair distribution

Every pair within 13.5 Å adds a Gaussian of variance σ² at its distance. With ρᵢⱼ(r) the pairs of two elements per Å and per atom, each counted from both of its atoms, ρ the atoms per Å³ and w an element's weight, G(r) = Σ wᵢ·wⱼ·ρᵢⱼ(r)/(⟨w⟩²·r) − 4πr·ρ. Here ρ = 1/15.272. For X-rays w is taken as the atomic number, and for neutrons it is the natural element's scattering length in pymatgen's table. At 300 K, in 1/Å²:

| r (Å) | X-rays | neutrons |
| --- | --- | --- |
| 1.20 | −0.99 | −0.99 |
| 1.30 | −1.07 | −1.07 |
| 1.40 | −1.15 | −1.15 |
| 1.50 | −1.23 | −1.23 |
| 1.60 | −1.32 | −1.32 |
| 1.70 | −1.40 | −1.40 |
| 1.80 | −1.47 | −1.47 |
| 1.90 | 0.26 | 0.81 |
| 2.00 | 5.64 | 7.78 |
| 2.10 | −0.62 | −0.30 |
| 2.20 | −1.79 | −1.78 |
| 2.30 | −1.88 | −1.86 |
| 2.40 | −1.81 | −1.42 |
| 2.50 | −1.46 | 0.26 |
| 2.60 | −1.44 | −0.18 |
| 2.70 | −1.51 | −0.08 |
| 2.80 | −1.06 | 2.02 |
| 2.90 | −0.34 | 2.27 |
| 3.00 | 2.06 | 1.30 |
| 3.10 | 4.72 | 0.91 |
| 3.20 | −0.40 | −1.19 |
| 3.30 | −1.84 | −1.98 |
| 3.40 | −1.42 | −1.59 |
| 3.50 | 0.91 | −0.49 |
| 3.60 | 1.79 | −0.10 |
| 3.70 | −0.03 | −0.60 |
| 3.80 | 0.87 | 0.33 |
| 3.90 | 2.54 | 2.40 |
| 4.00 | 1.82 | 1.24 |
| 4.10 | −0.25 | −1.19 |
| 4.20 | −1.46 | −1.94 |
| 4.30 | −1.40 | −1.95 |
| 4.40 | −1.11 | −1.77 |
| 4.50 | −0.63 | −0.98 |
| 4.60 | 0.35 | 0.36 |
| 4.70 | −0.03 | −0.10 |
| 4.80 | −0.20 | −0.34 |
| 4.90 | 0.08 | 0.38 |
| 5.00 | −0.34 | 1.14 |
| 5.10 | −0.58 | 1.72 |
| 5.20 | 0.20 | 2.26 |
| 5.30 | 3.43 | 3.50 |
| 5.40 | 2.81 | 2.76 |
| 5.50 | −0.43 | −0.10 |
| 5.60 | −1.64 | −1.78 |
| 5.70 | −1.95 | −2.24 |
| 5.80 | −1.48 | −2.26 |
| 5.90 | −1.22 | −2.22 |
| 6.00 | −0.98 | −2.02 |
| 6.10 | 0.35 | −1.21 |
| 6.20 | 1.50 | −0.15 |
| 6.30 | 0.62 | 0.58 |
| 6.40 | −0.52 | 1.00 |
| 6.50 | −0.77 | 0.97 |
| 6.60 | 0.12 | 1.16 |
| 6.70 | 1.31 | 1.02 |
| 6.80 | 2.05 | 0.79 |
| 6.90 | 1.93 | 0.98 |
| 7.00 | 1.95 | 1.64 |
| 7.10 | 1.05 | 1.09 |
| 7.20 | −0.94 | −0.88 |
| 7.30 | −2.48 | −2.33 |
| 7.40 | −3.29 | −2.71 |
| 7.50 | −3.31 | −2.20 |
| 7.60 | −2.49 | −1.00 |
| 7.70 | −1.34 | 0.90 |
| 7.80 | −0.75 | 2.36 |
| 7.90 | −0.75 | 1.77 |
| 8.00 | −0.16 | 0.70 |

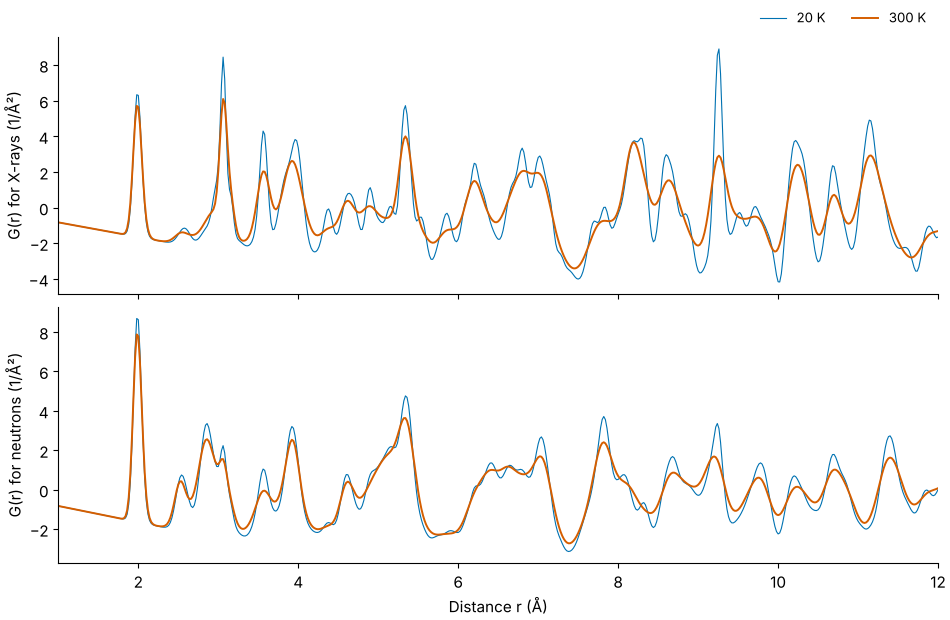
The reduced pair distribution function of S28 at 20 and 300 K, weighted for X-rays and for neutrons. The peaks' widths come from harmonic vibration alone, with no instrument's blur.

#### Kinetic energies and isotopes

An atom's kinetic energy K is half of its share of every mode's energy, and its mean force constant is its mass times its mean square angular frequency. K exceeds the classical 3kT/2 by an amount that, when hot, goes as the force constant over the mass, so among one element's sites the stiffest draws the heavy isotopes most. Modes too soft to count elsewhere are given their classical energy here. For a nominal isotope one unit heavier than the element's mean mass m, whether or not it has one, ln β = (K/kT − 3/2)/(m + 1), to first order in the mass. For the first site below at 300 K that is (55.701/25.852 − 1.5)/(16.00 + 1) = 38.51×10⁻³. Between two phases at equilibrium the difference of their 1000 ln β is the vibrational part of the fractionation, per thousand. In the heaviest elements the nucleus's size matters more.

| Element | Atoms | Nearest neighbour (Å) | K at 20 K (meV) | K at 300 K | K at 600 K | Force constant (N/m) | 1000 ln β at 300 K | At 600 K |
| --- | --- | --- | --- | --- | --- | --- | --- | --- |
| O | 1 | 1.991 | 43.808 | 55.701 | 86.786 | 242 | 38.51 | 10.50 |
| O | 1 | 1.986 | 42.523 | 54.955 | 86.361 | 231 | 36.81 | 10.02 |
| O | 1 | 1.965 | 42.922 | 55.319 | 86.583 | 237 | 37.64 | 10.27 |
| O | 1 | 2.009 | 46.408 | 57.442 | 87.832 | 271 | 42.47 | 11.69 |
| O | 1 | 1.968 | 44.206 | 56.051 | 86.999 | 248 | 39.30 | 10.74 |
| O | 1 | 1.971 | 44.685 | 56.341 | 87.170 | 252 | 39.97 | 10.94 |
| O | 1 | 1.980 | 44.051 | 55.861 | 86.877 | 244 | 38.87 | 10.60 |
| O | 1 | 1.972 | 44.415 | 56.148 | 87.050 | 249 | 39.53 | 10.80 |
| O | 1 | 2.008 | 46.435 | 57.478 | 87.856 | 271 | 42.55 | 11.72 |
| O | 1 | 1.977 | 42.885 | 55.267 | 86.547 | 236 | 37.52 | 10.23 |
| O | 1 | 2.016 | 46.086 | 57.117 | 87.626 | 265 | 41.73 | 11.46 |
| O | 1 | 1.978 | 44.280 | 56.018 | 86.971 | 247 | 39.23 | 10.71 |
| O | 1 | 1.984 | 44.301 | 56.080 | 87.010 | 248 | 39.37 | 10.76 |
| O | 1 | 2.015 | 46.144 | 57.176 | 87.663 | 266 | 41.86 | 11.50 |
| O | 1 | 1.967 | 42.791 | 55.130 | 86.460 | 233 | 37.21 | 10.13 |
| O | 1 | 1.983 | 43.560 | 55.544 | 86.694 | 239 | 38.15 | 10.40 |
| O | 1 | 1.981 | 43.987 | 55.831 | 86.863 | 244 | 38.80 | 10.59 |
| O | 1 | 1.974 | 44.023 | 55.825 | 86.856 | 244 | 38.79 | 10.58 |
| O | 1 | 1.976 | 44.787 | 56.343 | 87.163 | 252 | 39.97 | 10.93 |
| O | 1 | 1.980 | 44.136 | 55.966 | 86.944 | 246 | 39.11 | 10.68 |
| O | 1 | 1.972 | 43.581 | 55.551 | 86.699 | 240 | 38.17 | 10.40 |
| O | 1 | 1.957 | 42.719 | 55.100 | 86.448 | 233 | 37.14 | 10.12 |
| O | 1 | 1.963 | 43.730 | 55.614 | 86.736 | 241 | 38.31 | 10.44 |
| O | 1 | 1.979 | 44.167 | 55.952 | 86.933 | 246 | 39.08 | 10.67 |
| O | 1 | 1.987 | 44.138 | 55.936 | 86.923 | 246 | 39.04 | 10.66 |
| O | 1 | 1.976 | 43.651 | 55.553 | 86.696 | 240 | 38.17 | 10.40 |
| O | 1 | 1.960 | 43.789 | 55.712 | 86.800 | 242 | 38.53 | 10.52 |
| O | 1 | 1.986 | 42.807 | 55.047 | 86.403 | 232 | 37.02 | 10.07 |
| O | 1 | 1.987 | 44.107 | 55.925 | 86.918 | 246 | 39.02 | 10.65 |
| O | 1 | 1.981 | 44.320 | 56.073 | 87.004 | 248 | 39.36 | 10.75 |
| O | 1 | 1.981 | 44.550 | 56.214 | 87.091 | 250 | 39.68 | 10.85 |
| O | 1 | 1.974 | 44.272 | 56.089 | 87.019 | 248 | 39.39 | 10.77 |
| O | 1 | 1.973 | 42.746 | 55.015 | 86.387 | 231 | 36.95 | 10.05 |
| O | 1 | 1.972 | 43.724 | 55.667 | 86.769 | 242 | 38.43 | 10.48 |
| O | 1 | 1.982 | 42.571 | 54.999 | 86.389 | 231 | 36.91 | 10.05 |
| O | 1 | 1.968 | 44.958 | 56.487 | 87.251 | 255 | 40.30 | 11.03 |
| K | 1 | 2.548 | 14.430 | 40.737 | 78.549 | 62 | 1.89 | 0.48 |
| K | 1 | 2.551 | 14.249 | 40.691 | 78.526 | 60 | 1.85 | 0.47 |
| K | 1 | 2.562 | 14.433 | 40.734 | 78.548 | 62 | 1.89 | 0.48 |
| K | 1 | 2.790 | 9.385 | 39.619 | 77.980 | 26 | 0.81 | 0.20 |
| K | 1 | 2.561 | 14.294 | 40.695 | 78.527 | 61 | 1.85 | 0.47 |
| K | 1 | 2.560 | 14.242 | 40.688 | 78.524 | 60 | 1.84 | 0.47 |
| K | 1 | 2.610 | 14.990 | 40.996 | 78.682 | 70 | 2.14 | 0.54 |
| K | 1 | 2.548 | 14.669 | 40.802 | 78.582 | 64 | 1.95 | 0.50 |
| Sb | 1 | 1.976 | 22.335 | 44.522 | 80.598 | 600 | 1.81 | 0.48 |
| Sb | 1 | 1.980 | 22.724 | 44.748 | 80.721 | 625 | 1.88 | 0.50 |
| Sb | 1 | 1.963 | 22.543 | 44.624 | 80.656 | 612 | 1.84 | 0.49 |
| Sb | 1 | 1.967 | 22.277 | 44.475 | 80.575 | 596 | 1.80 | 0.48 |
| Sb | 1 | 1.985 | 22.230 | 44.493 | 80.578 | 596 | 1.80 | 0.48 |
| Sb | 1 | 1.986 | 22.448 | 44.624 | 80.652 | 611 | 1.84 | 0.49 |
| Sb | 1 | 1.972 | 22.390 | 44.577 | 80.626 | 605 | 1.83 | 0.48 |
| Sb | 1 | 1.974 | 22.539 | 44.644 | 80.663 | 613 | 1.85 | 0.49 |
| Sb | 1 | 1.972 | 22.344 | 44.526 | 80.602 | 601 | 1.81 | 0.48 |
| Sb | 1 | 1.957 | 22.470 | 44.562 | 80.622 | 605 | 1.82 | 0.48 |
| Sb | 1 | 1.960 | 22.510 | 44.615 | 80.651 | 611 | 1.84 | 0.49 |
| Sb | 1 | 1.979 | 22.269 | 44.521 | 80.594 | 599 | 1.81 | 0.48 |
| Au | 1 | 2.008 | 9.926 | 40.110 | 78.252 | 221 | 0.26 | 0.07 |
| Au | 1 | 2.015 | 9.924 | 40.084 | 78.237 | 216 | 0.26 | 0.07 |
| Tl | 1 | 2.590 | 5.416 | 39.053 | 77.694 | 45 | 0.05 | 0.01 |
| Tl | 1 | 2.603 | 5.375 | 39.050 | 77.693 | 45 | 0.05 | 0.01 |

### Limits

As a test, six supercells were drawn from the harmonic phonons' own distribution of displacements, with zero-point motion. This is the rms force that the harmonic constants miss in them, as a share of the whole, at the first of 100, 300 and 600 K where it passes 40%. The test's supercell is smaller than the phonons', and has harmonic constants of its own. A large share need not shift an element's mean frequency much.

| T (K) | All atoms of S28 | O | K | Sb | Au | Tl |
| --- | --- | --- | --- | --- | --- | --- |
| 600 | 25% | 24% | 34% | 24% | 34% | 54% |

The motion is harmonic, so the peaks are symmetric. These values have no error bar of their own. With the force constants interpolated between the supercell's own wave vectors, S28 has imaginary modes down to 0.54i THz, which are left out of any sum that meets them. At q = (0, 0, 1/2) in the conventional cell's reciprocal axes, interpolation gives 0.54i THz, and a supercell that holds that wave vector gives 0.62 THz. So that mode is an artefact of the interpolation. False softness tends to overstate the atoms' thermal motion, and makes other values that hang on the lowest modes less sure. For Tl in S28 54% of the rms force isn't harmonic at 600 K, so that element's motion is rough from there. No separate long-range electric term is added to the phonons, so the splitting of longitudinal from transverse optical modes is missing at Γ and rough near it.

## Optical properties of K4TlSb6AuO18 in polymorph S28

It is one ordered structure, in space group P1.

#### Set-up

The cell has 60 atoms, and these vectors in Å, which fix the axes x, y and z and all fractional coordinates: a₁ = (9.2845, 0.0027, 0.0007); a₂ = (4.6332, 8.0781, -0.0013); a₃ = (3.0953, 0.0182, 12.3832). The ground state is that of r²SCAN+rVV10 in VASP, at 600 eV on a 2×2×2 mesh, with 536 valence electrons.

```
       N       E                     dE             d eps       ncg     rms          rms(c)
DAV:   1    -0.878865655507E+03   -0.87887E+03   -0.17312E+01 10104   0.438E+01    0.857E+00
DAV:   2    -0.878042552983E+03    0.82310E+00   -0.26297E+00  9856   0.299E+01    0.467E+00
DAV:   3    -0.877997344154E+03    0.45209E-01   -0.14215E+00 10368   0.109E+01    0.229E+00
DAV:   4    -0.878008944757E+03   -0.11601E-01   -0.26824E-01 10368   0.567E+00    0.206E+00
DAV:   5    -0.878014697096E+03   -0.57523E-02   -0.43787E-02 10368   0.162E+00    0.762E-01
DAV:   6    -0.878014071889E+03    0.62521E-03   -0.12306E-02 10000   0.108E+00    0.458E-01
DAV:   7    -0.878013521614E+03    0.55027E-03   -0.52585E-03 10368   0.524E-01    0.144E-01
DAV:   8    -0.878013621688E+03   -0.10007E-03   -0.11409E-03  9648   0.288E-01    0.520E-02
DAV:   9    -0.878013649148E+03   -0.27460E-04   -0.48762E-04  7008   0.207E-01    0.437E-02
DAV:  10    -0.878013658385E+03   -0.92378E-05   -0.16234E-04  6392   0.140E-01
   1 F= -.87801366E+03 E0= -.87801366E+03  d E =-.669437E-20
```

Its density was then held while many empty bands were found on other meshes. ε₂ is the sum of the squared dipoles of all the vertical transitions at each energy, broadened by Gaussians of 0.1 eV, since tetrahedra need too much memory in so large a cell. This treats electrons and holes as independent, so it has no excitons, no local fields and no transitions that need a phonon. These are the optical run's main settings.

```
ENCUT = 600
NBANDS = 529
ISMEAR = 0
SIGMA = 0.1
METAGGA = R2SCAN
LUSE_VDW = True
BPARAM = 11.95
CPARAM = 0.0093
ICHARG = 11
LOPTICS = True
OMEGAMAX = 120
NEDOS = 12001
CSHIFT = 1e-06
```

#### Convergence

Both meshes are moved off Γ by half a step, along each axis that has more than one point. A point that lies right on a light band's edge gives that edge too much weight. Here the edge isn't at Γ, so the mesh whose least direct gap is nearer the true one may overshoot, and the other fall short.

On the 2×2×1 mesh VASP's real part begins with the static tensor:

```
  frequency dependent      REAL DIELECTRIC FUNCTION (independent particle, no local field effects) density-density
     E(ev)        X           Y           Z
    0.000000    3.687018    3.658007    3.532353
```

On the 3×3×2 mesh VASP's real part begins with the static tensor:

```
  frequency dependent      REAL DIELECTRIC FUNCTION (independent particle, no local field effects) density-density
     E(ev)        X           Y           Z
    0.000000    3.699454    3.655846    3.559394
```

| Mesh | Distinct points | Bands | Complete to (eV) | Least direct gap (eV) | ε₁(0) along x | Along y | Along z | Mean |
| --- | --- | --- | --- | --- | --- | --- | --- | --- |
| 2×2×1 | 2 | 544 | 24.51 | 2.513 | 3.687 | 3.658 | 3.532 | 3.626 |
| 3×3×2 | 9 | 544 | 24.3 | 2.449 | 3.699 | 3.656 | 3.559 | 3.638 |

A run is complete up to its top band's lowest level, measured from the valence top. VASP rounds the number of bands up to suit its processors, so two meshes can have unlike numbers. The finer mesh is the one used from here on. As a check, the static limit was also summed directly from the dipoles at the mesh's points, as ε = 1 + (8π e²/V) Σ w r²/ΔE, where r² is the squared dipole as a mean over x, y and z, with e² = 14.400 eV Å, V = 928.59 Å³ and w each point's weight with its spins. That gives 3.638, against 3.638 from VASP. Up to 22 eV, where both runs are complete, this sum is 3.472 on the coarser mesh and 3.485 on the finer. The table shows how this sum and the oscillator strengths build up with the transitions' energy.

| Up to (eV) | ε₁(0) so far | Electrons' worth of strength |
| --- | --- | --- |
| 3 | 1.021 | 0.12 |
| 4 | 1.178 | 1.50 |
| 5 | 1.415 | 4.84 |
| 6 | 1.714 | 10.92 |
| 7 | 1.918 | 16.69 |
| 8 | 2.085 | 23.06 |
| 9 | 2.291 | 33.15 |
| 10 | 2.558 | 49.37 |
| 12 | 2.891 | 75.97 |
| 14 | 3.082 | 97.37 |
| 16 | 3.216 | 117.63 |
| 18 | 3.308 | 135.37 |
| 20 | 3.397 | 157.08 |
| 22 | 3.485 | 182.99 |
| 24 | 3.551 | 206.58 |
| 26 | 3.589 | 222.36 |
| 28 | 3.602 | 228.43 |
| 30 | 3.610 | 232.99 |
| all | 3.638 | 266.43 |

A complete set of bands would give about the cell's 536 electrons, so 270 are missing, all in transitions above 24.3 eV. One electron's strength at the energy ΔE adds (4π e² ħ²/mV)/ΔE² = 1.48 eV²/ΔE² to the static permittivity. So the permittivity here is too low, by at most 270 × 1.48/24.3² = 0.68, and by less as far as those transitions lie higher.

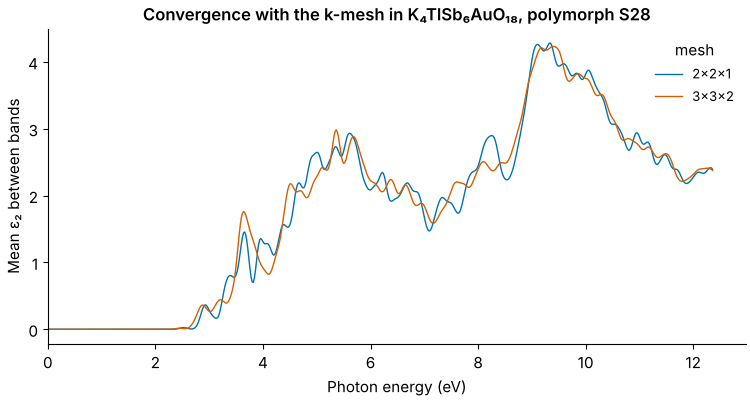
The mean ε₂ of transitions between bands on each k-mesh, as calculated, with no shift and no further smoothing.

#### The gap

The band edges were sought on the finer mesh and in a further run at the held density, at Γ and at the band edges' own points. These are VASP's levels in eV round the gap, where the edges and the least direct gap lie.

```
 k-point     5 :       0.5000    0.5000    0.2500
  band No.  band energies     occupation
    267       2.8372      2.00000
    268       3.2818      2.00000
    269       6.1022      0.00000
    270       6.4269      0.00000
 k-point     3 :       0.0000    0.0000    0.5000
  band No.  band energies     occupation
    267       2.7655      2.00000
    268       3.1301      2.00000
    269       5.4904      0.00000
    270       5.7527      0.00000
```

So r²SCAN+rVV10 has the valence top at (0.5, 0.5, 0.25) and the conduction bottom at (0, 0, 0.5), and its gap is 5.4904 − 3.2818 = 2.209 eV. The least direct gap is 2.360 eV, at (0, 0, 0.5).

A semilocal functional tends to make gaps too narrow, so the levels were calculated again in the hybrid HSE06. A gap needs fewer k-points than a spectrum does. It was run at 500 eV on a 2×2×1 mesh, with the band edges' own points added at no weight where the mesh lacks them. r²SCAN was run first with the same settings and no rVV10, to give the starting orbitals and a gap to compare with.

```
 k-point     4 :       0.5000    0.5000    0.0000
  band No.  band energies     occupation
    267       2.8471      2.00000
    268       3.3018      2.00000
    269       6.1209      0.00000
    270       6.4293      0.00000
 k-point     6 :       0.0000    0.0000    0.5000
  band No.  band energies     occupation
    267       2.7816      2.00000
    268       3.1491      2.00000
    269       5.5441      0.00000
    270       5.7905      0.00000
```

Its gap is 5.5441 − 3.3018 = 2.242 eV, and its least direct gap among these few points 2.395 eV. The hybrid then took these settings and cycles.

```
ENCUT = 500
NBANDS = 288
GGA = PE
LHFCALC = True
HFSCREEN = 0.20787
PRECFOCK = Fast
```

```
       N       E                     dE             d eps       ncg     rms          rms(c)
DAV:   1    -0.435402584794E+03   -0.43540E+03   -0.81146E+00  6304   0.185E+01    0.653E+00
DAV:   2    -0.435535906294E+03   -0.13332E+00   -0.10562E+00  6800   0.732E+00    0.522E+00
DAV:   3    -0.435550044847E+03   -0.14139E-01   -0.19211E-01  6168   0.282E+00    0.425E+00
DAV:   4    -0.435553167313E+03   -0.31225E-02   -0.67241E-02  4816   0.178E+00    0.322E+00
DAV:   5    -0.435555300241E+03   -0.21329E-02   -0.28850E-02  4296   0.119E+00    0.259E+00
DAV:   6    -0.435555722628E+03   -0.42239E-03   -0.97409E-03  3472   0.939E-01    0.198E+00
DAV:   7    -0.435555468308E+03    0.25432E-03   -0.22524E-03  2288   0.729E-01
   1 F= -.43555547E+03 E0= -.43555547E+03  d E =-.153985E-22
```

These are its levels at every point that was run.

```
 k-point     1 :       0.0000    0.0000    0.0000
  band No.  band energies     occupation
    267       2.2757      2.00000
    268       2.7295      2.00000
    269       5.8171      0.00000
    270       6.0921      0.00000
 k-point     2 :       0.5000    0.0000    0.0000
  band No.  band energies     occupation
    267       2.5176      2.00000
    268       2.8008      2.00000
    269       6.3180      0.00000
    270       6.8451      0.00000
 k-point     3 :       0.0000    0.5000    0.0000
  band No.  band energies     occupation
    267       2.4592      2.00000
    268       2.6200      2.00000
    269       6.3990      0.00000
    270       6.7942      0.00000
 k-point     4 :       0.5000    0.5000    0.0000
  band No.  band energies     occupation
    267       2.3995      2.00000
    268       2.9114      2.00000
    269       6.4485      0.00000
    270       6.7306      0.00000
 k-point     5 :       0.3333    0.3333    0.0000
  band No.  band energies     occupation
    267       2.3745      2.00000
    268       2.8648      2.00000
    269       6.1985      0.00000
    270       6.5646      0.00000
 k-point     6 :       0.0000    0.0000    0.5000
  band No.  band energies     occupation
    267       2.3300      2.00000
    268       2.7300      2.00000
    269       5.7854      0.00000
    270       6.0823      0.00000
```

The valence top lies at (0.5, 0.5, 0) and the conduction bottom at (0, 0, 0.5), so the gap is 5.7854 − 2.9114 = 2.874 eV. Among these points the least direct gap is 3.055 eV, at (0, 0, 0.5). At the same settings the hybrid thus changes the gap by +0.632 eV. Those settings, with no rVV10, a lower cutoff and fewer points, take the gap from r²SCAN+rVV10's 2.209 to 2.242 eV, which no error bar here covers. Against the gap of the spectrum's own bands, HSE06's lies 2.8740 − 2.2086 = 0.6654 eV higher. Moving all their empty levels up by that puts their least direct gap at 2.360 + 0.665 = 3.03 eV.

For an error bar both were run again on a 1×1×1 mesh. First r²SCAN, then HSE06:

```
 k-point     2 :       0.3333    0.3333    0.0000
  band No.  band energies     occupation
    267       2.8109      2.00000
    268       3.2448      2.00000
    269       5.9115      0.00000
    270       6.2905      0.00000
 k-point     3 :       0.0000    0.0000    0.5000
  band No.  band energies     occupation
    267       2.7699      2.00000
    268       3.1358      2.00000
    269       5.5560      0.00000
    270       5.7986      0.00000
```

```
 k-point     2 :       0.3333    0.3333    0.0000
  band No.  band energies     occupation
    267       2.3656      2.00000
    268       2.8599      2.00000
    269       6.2109      0.00000
    270       6.5825      0.00000
 k-point     3 :       0.0000    0.0000    0.5000
  band No.  band energies     occupation
    267       2.3007      2.00000
    268       2.6853      2.00000
    269       5.8190      0.00000
    270       6.1147      0.00000
```

Here the gaps are 5.5560 − 3.2448 = 2.311 eV and 5.8190 − 2.8599 = 2.959 eV, so the hybrid's change is +0.648 eV. HSE06's gaps on the two meshes differ by |2.8740 − 2.9591| = 0.0851 eV.

Heavy atoms' orbitals make up part of the band edges, so r²SCAN was also run with spinors and spin–orbit coupling, self-consistently on a 2×2×1 mesh with the band edges' own points added. These are the edges without the coupling, and then with it, where each level holds one electron.

```
 k-point     4 :       0.5000    0.5000    0.0000
  band No.  band energies     occupation
    267       2.8471      2.00000
    268       3.3019      2.00000
    269       6.1210      0.00000
    270       6.4294      0.00000
 k-point     6 :       0.0000    0.0000    0.5000
  band No.  band energies     occupation
    267       2.7816      2.00000
    268       3.1491      2.00000
    269       5.5442      0.00000
    270       5.7905      0.00000
```

```
 k-point     4 :       0.5000    0.5000    0.0000
  band No.  band energies     occupation
    533       2.8874      1.00000
    534       2.8874      1.00000
    535       3.3631      1.00000
    536       3.3631      1.00000
    537       6.1126      0.00000
    538       6.1126      0.00000
    539       6.4111      0.00000
    540       6.4111      0.00000
 k-point     6 :       0.0000    0.0000    0.5000
  band No.  band energies     occupation
    533       2.8334      1.00000
    534       2.8334      1.00000
    535       3.2041      1.00000
    536       3.2041      1.00000
    537       5.5360      0.00000
    538       5.5360      0.00000
    539       5.7896      0.00000
    540       5.7897      0.00000
```

The gap goes from 5.5442 − 3.3019 = 2.242 eV to 5.5360 − 3.3631 = 2.173 eV, a change of -0.069 eV. Added to HSE06's gap, that gives 2.80 eV. The spectrum below leaves the coupling out.

#### Which transitions are allowed

A transition's oscillator strength along an axis is f = ΔE |r|² / (ħ²/2m), with r the dipole between its two states, read from VASP's file WAVEDER. It is added up over degenerate levels, for one spin. ħ²/2m is 3.810 eV Å². Here and below, physical constants are CODATA's. V1 is the highest filled band and C1 the lowest empty one. Here a transition counts as allowed if f reaches 0.05 along some axis, as forbidden if it stays under 0.001, and as weak in between. These are the lowest at the points of the further run, among those from at most the 11 highest filled bands to at most the 7 lowest empty ones, with r²SCAN+rVV10's own energies.

At (0.167, 0.167, 0.25):

| ΔE (eV) | From | To | r² along x, y, z (Å²) | f along x | f along y | f along z | Kind |
| --- | --- | --- | --- | --- | --- | --- | --- |
| 2.449 | V1 (O p 34%, Au d 30% and Tl s 24%) | C1 (O p 33%, Sb s 28% and O s 16%) | 0.0078, 0.0043, 0.0122 | 0.0050 | 0.0028 | 0.0078 | weak |
| 2.730 | V1 (O p 34%, Au d 30% and Tl s 24%) | C2 (O p 39%, Sb s 32% and O s 16%) | 0.0038, 0.0000, 0.0159 | 0.0027 | 0.0000 | 0.0114 | weak |
| 2.855 | V2 (O p 44%, Tl s 31% and Au d 14%) | C1 (O p 33%, Sb s 28% and O s 16%) | 0.0919, 0.0093, 0.2153 | 0.0689 | 0.0070 | 0.1613 | allowed |
| 3.136 | V2 (O p 44%, Tl s 31% and Au d 14%) | C2 (O p 39%, Sb s 32% and O s 16%) | 0.0154, 0.0009, 0.3403 | 0.0126 | 0.0007 | 0.2801 | allowed |
| 3.268 | V3 (Au d 52% and O p 45%) | C1 (O p 33%, Sb s 28% and O s 16%) | 0.0057, 0.0008, 0.0049 | 0.0049 | 0.0006 | 0.0042 | weak |
| 3.354 | V4 (O p 44%, Au d 32% and Tl s 11%) | C1 (O p 33%, Sb s 28% and O s 16%) | 0.0159, 0.0058, 0.0160 | 0.0140 | 0.0051 | 0.0141 | weak |
| 3.395 | V5 (O p 50% and Au d 48%) | C1 (O p 33%, Sb s 28% and O s 16%) | 0.0008, 0.0062, 0.0011 | 0.0008 | 0.0056 | 0.0010 | weak |
| 3.549 | V3 (Au d 52% and O p 45%) | C2 (O p 39%, Sb s 32% and O s 16%) | 0.0207, 0.0031, 0.0004 | 0.0192 | 0.0029 | 0.0004 | weak |
| 3.609 | V1 (O p 34%, Au d 30% and Tl s 24%) | C3 (O p 34%, Sb s 17%, Au d 12% and Tl p 12%) | 0.0868, 0.3640, 0.0001 | 0.0823 | 0.3448 | 0.0001 | allowed |
| 3.635 | V4 (O p 44%, Au d 32% and Tl s 11%) | C2 (O p 39%, Sb s 32% and O s 16%) | 0.0032, 0.0017, 0.0223 | 0.0030 | 0.0017 | 0.0213 | weak |
| 3.676 | V5 (O p 50% and Au d 48%) | C2 (O p 39%, Sb s 32% and O s 16%) | 0.0032, 0.0221, 0.0001 | 0.0031 | 0.0214 | 0.0001 | weak |
| 3.709 | V6 (O p 51% and Au d 43%) | C1 (O p 33%, Sb s 28% and O s 16%) | 0.0064, 0.0076, 0.0005 | 0.0062 | 0.0074 | 0.0005 | weak |

At (0.333, 0.333, 0):

| ΔE (eV) | From | To | r² along x, y, z (Å²) | f along x | f along y | f along z | Kind |
| --- | --- | --- | --- | --- | --- | --- | --- |
| 2.615 | V1 (Au d 34%, O p 30% and Tl s 25%) | C1 (O p 36%, Sb s 25% and O s 14%) | 0.0399, 0.0006, 0.0036 | 0.0274 | 0.0004 | 0.0024 | weak |
| 2.997 | V1 (Au d 34%, O p 30% and Tl s 25%) | C2 (O p 43%, Sb s 33% and O s 14%) | 0.0016, 0.0008, 0.0318 | 0.0013 | 0.0006 | 0.0250 | weak |
| 3.052 | V2 (O p 46%, Tl s 32% and Au d 12%) | C1 (O p 36%, Sb s 25% and O s 14%) | 0.2164, 0.0190, 0.0227 | 0.1734 | 0.0152 | 0.0182 | allowed |
| 3.351 | V1 (Au d 34%, O p 30% and Tl s 25%) | C3 (O p 39%, Sb s 23% and O s 12%) | 0.0751, 0.0543, 0.0005 | 0.0661 | 0.0478 | 0.0004 | allowed |
| 3.434 | V2 (O p 46%, Tl s 32% and Au d 12%) | C2 (O p 43%, Sb s 33% and O s 14%) | 0.0010, 0.0003, 0.2996 | 0.0009 | 0.0003 | 0.2701 | allowed |
| 3.507 | V3 (Au d 52% and O p 46%) | C1 (O p 36%, Sb s 25% and O s 14%) | 0.0002, 0.0003, 0.0069 | 0.0002 | 0.0002 | 0.0063 | weak |
| 3.618 | V4 (O p 47%, Au d 30% and Tl s 10%) | C1 (O p 36%, Sb s 25% and O s 14%) | 0.0312, 0.0092, 0.0038 | 0.0297 | 0.0087 | 0.0036 | weak |
| 3.624 | V1 (Au d 34%, O p 30% and Tl s 25%) | C4 (O p 32%, Sb s 18% and Tl p 18%) | 0.1057, 0.4515, 0.0001 | 0.1006 | 0.4294 | 0.0001 | allowed |
| 3.639 | V5 (O p 50% and Au d 47%) | C1 (O p 36%, Sb s 25% and O s 14%) | 0.0003, 0.0004, 0.0001 | 0.0003 | 0.0004 | 0.0001 | forbidden |
| 3.789 | V2 (O p 46%, Tl s 32% and Au d 12%) | C3 (O p 39%, Sb s 23% and O s 12%) | 0.1861, 0.0111, 0.0009 | 0.1850 | 0.0111 | 0.0009 | allowed |
| 3.828 | V1 (Au d 34%, O p 30% and Tl s 25%) | C5 (O p 46% and Sb s 32%) | 0.1164, 0.0073, 0.0235 | 0.1169 | 0.0073 | 0.0236 | allowed |
| 3.889 | V3 (Au d 52% and O p 46%) | C2 (O p 43%, Sb s 33% and O s 14%) | 0.0108, 0.0053, 0.0002 | 0.0110 | 0.0055 | 0.0002 | weak |

At (0, 0, 0.5):

| ΔE (eV) | From | To | r² along x, y, z (Å²) | f along x | f along y | f along z | Kind |
| --- | --- | --- | --- | --- | --- | --- | --- |
| 2.360 | V1 (O p 36%, Au d 28% and Tl s 24%) | C1 (Sb s 33%, O p 31% and O s 19%) | 0.0000, 0.0000, 0.0164 | 0.0000 | 0.0000 | 0.0102 | weak |
| 2.623 | V1 (O p 36%, Au d 28% and Tl s 24%) | C2 (O p 36%, Sb s 27% and O s 14%) | 0.0226, 0.0009, 0.0000 | 0.0155 | 0.0006 | 0.0000 | weak |
| 2.725 | V2 (O p 45%, Tl s 30% and Au d 14%) | C1 (Sb s 33%, O p 31% and O s 19%) | 0.0000, 0.0000, 1.1390 | 0.0000 | 0.0000 | 0.8146 | allowed |
| 2.987 | V2 (O p 45%, Tl s 30% and Au d 14%) | C2 (O p 36%, Sb s 27% and O s 14%) | 0.0120, 0.0000, 0.0003 | 0.0094 | 0.0000 | 0.0002 | weak |
| 3.147 | V3 (Au d 52% and O p 45%) | C1 (Sb s 33%, O p 31% and O s 19%) | 0.0377, 0.0026, 0.0000 | 0.0312 | 0.0021 | 0.0000 | weak |
| 3.218 | V4 (O p 42%, Au d 34% and Tl s 11%) | C1 (Sb s 33%, O p 31% and O s 19%) | 0.0003, 0.0000, 0.0180 | 0.0002 | 0.0000 | 0.0152 | weak |
| 3.275 | V5 (O p 49% and Au d 48%) | C1 (Sb s 33%, O p 31% and O s 19%) | 0.0010, 0.0323, 0.0000 | 0.0008 | 0.0278 | 0.0000 | weak |
| 3.409 | V3 (Au d 52% and O p 45%) | C2 (O p 36%, Sb s 27% and O s 14%) | 0.0000, 0.0000, 0.0023 | 0.0000 | 0.0000 | 0.0021 | weak |
| 3.480 | V4 (O p 42%, Au d 34% and Tl s 11%) | C2 (O p 36%, Sb s 27% and O s 14%) | 0.0069, 0.0107, 0.0001 | 0.0063 | 0.0098 | 0.0001 | weak |
| 3.537 | V5 (O p 49% and Au d 48%) | C2 (O p 36%, Sb s 27% and O s 14%) | 0.0001, 0.0000, 0.0018 | 0.0001 | 0.0000 | 0.0017 | weak |
| 3.599 | V6 (Au d 48% and O p 46%) | C1 (Sb s 33%, O p 31% and O s 19%) | 0.0760, 0.0584, 0.0002 | 0.0718 | 0.0552 | 0.0002 | allowed |
| 3.667 | V7 (O p 90%) | C1 (Sb s 33%, O p 31% and O s 19%) | 0.0007, 0.0013, 0.0202 | 0.0007 | 0.0013 | 0.0194 | weak |

At Γ:

| ΔE (eV) | From | To | r² along x, y, z (Å²) | f along x | f along y | f along z | Kind |
| --- | --- | --- | --- | --- | --- | --- | --- |
| 2.372 | V1 (O p 36%, Au d 28% and Tl s 24%) | C1 (O p 31%, Sb s 27% and O s 16%) | 0.0252, 0.0054, 0.0000 | 0.0157 | 0.0034 | 0.0000 | weak |
| 2.663 | V1 (O p 36%, Au d 28% and Tl s 24%) | C2 (O p 38%, Sb s 35% and O s 17%) | 0.0001, 0.0000, 0.0050 | 0.0001 | 0.0000 | 0.0035 | weak |
| 2.796 | V2 (O p 42%, Tl s 29% and Au d 15%) | C1 (O p 31%, Sb s 27% and O s 16%) | 0.0130, 0.0008, 0.0001 | 0.0095 | 0.0006 | 0.0000 | weak |
| 3.088 | V2 (O p 42%, Tl s 29% and Au d 15%) | C2 (O p 38%, Sb s 35% and O s 17%) | 0.0001, 0.0000, 0.4479 | 0.0001 | 0.0000 | 0.3630 | allowed |
| 3.161 | V3 (Au d 52% and O p 45%) | C1 (O p 31%, Sb s 27% and O s 16%) | 0.0000, 0.0000, 0.0058 | 0.0000 | 0.0000 | 0.0049 | weak |
| 3.228 | V4 (O p 42%, Au d 34% and Tl s 11%) | C1 (O p 31%, Sb s 27% and O s 16%) | 0.0076, 0.0107, 0.0000 | 0.0064 | 0.0091 | 0.0000 | weak |
| 3.284 | V5 (O p 49% and Au d 48%) | C1 (O p 31%, Sb s 27% and O s 16%) | 0.0000, 0.0000, 0.0032 | 0.0000 | 0.0000 | 0.0028 | weak |
| 3.452 | V3 (Au d 52% and O p 45%) | C2 (O p 38%, Sb s 35% and O s 17%) | 0.0382, 0.0026, 0.0000 | 0.0346 | 0.0023 | 0.0000 | weak |
| 3.519 | V4 (O p 42%, Au d 34% and Tl s 11%) | C2 (O p 38%, Sb s 35% and O s 17%) | 0.0004, 0.0001, 0.0085 | 0.0003 | 0.0001 | 0.0078 | weak |
| 3.576 | V5 (O p 49% and Au d 48%) | C2 (O p 38%, Sb s 35% and O s 17%) | 0.0011, 0.0338, 0.0000 | 0.0010 | 0.0317 | 0.0000 | weak |
| 3.613 | V6 (Au d 48% and O p 45%) | C1 (O p 31%, Sb s 27% and O s 16%) | 0.0000, 0.0000, 0.0002 | 0.0000 | 0.0000 | 0.0002 | forbidden |
| 3.666 | V1 (O p 36%, Au d 28% and Tl s 24%) | C3 (O p 30%, Tl p 19%, Sb s 13% and Au d 13%) | 0.0000, 0.5444, 0.0000 | 0.0000 | 0.5238 | 0.0000 | allowed |

The lowest transition, at (0, 0, 0.5), goes from O p 36%, Au d 28% and Tl s 24% to Sb s 33%, O p 31% and O s 19%. It is weak, with f = 0.010 along z. The lowest allowed one at the points listed lies 0.365 eV higher, at (0, 0, 0.5).

#### The spectrum

These are rows of VASP's imaginary part, every 0.1 eV and then every 0.5, on the 3×3×2 mesh, from just under the gap, before any shift.

```
  frequency dependent IMAGINARY DIELECTRIC FUNCTION (independent particle, no local field effects) density-density
     E(ev)      X         Y         Z
    2.100000    0.000000    0.000000    0.000000
    2.200000    0.000017    0.000008    0.000044
    2.300000    0.000997    0.000475    0.002697
    2.400000    0.007834    0.003655    0.022545
    2.500000    0.009051    0.004046    0.026418
    2.600000    0.023857    0.006046    0.020165
    2.700000    0.167109    0.028059    0.117338
    2.800000    0.345517    0.049321    0.477718
    2.900000    0.291210    0.107937    0.622765
    3.000000    0.245032    0.106953    0.434908
    3.100000    0.257270    0.094618    0.656847
    3.200000    0.215388    0.360448    0.715265
    3.300000    0.320869    0.530937    0.380189
    3.400000    0.494393    0.747565    0.255941
    3.500000    1.013725    1.198794    0.527885
    3.600000    1.896207    2.162332    0.912848
    3.700000    1.667828    2.518335    0.798721
    3.800000    2.060549    1.484460    0.566754
    3.900000    2.067728    0.982710    0.341271
    4.000000    1.343980    1.010826    0.430981
    4.100000    1.020225    0.776323    0.660306
    4.200000    1.419154    0.905598    0.635627
    4.300000    1.836612    1.281332    0.742201
    4.400000    2.884456    1.789305    0.716861
    4.500000    3.581766    2.144765    0.795854
    4.600000    2.898873    2.287483    1.000811
    4.700000    2.657857    2.461589    1.045883
    4.800000    2.450374    2.484042    1.031293
    4.900000    2.638469    2.459962    1.230694
    5.000000    2.600491    2.609220    1.635346
    5.100000    2.395322    2.743928    2.136920
    5.200000    2.231712    2.583008    2.281511
    5.300000    2.988921    2.629111    2.656719
    5.400000    3.277973    2.612483    2.815672
    5.500000    2.514759    2.233787    2.719427
    5.600000    2.649625    2.353547    3.207251
    5.700000    2.735890    2.658948    3.249803
    5.800000    2.423848    2.434032    3.064332
    5.900000    2.116554    2.184359    2.906691
    6.000000    1.820201    2.069053    2.794143
    6.100000    1.643687    2.019922    2.856542
    6.200000    1.534641    1.669265    2.973971
    6.300000    1.536295    1.654665    3.253345
    6.400000    1.788441    1.864291    3.024712
    6.500000    1.579484    1.757549    2.770514
    6.600000    1.620015    1.952467    2.756539
    6.700000    1.701686    2.042281    2.617848
    6.800000    1.357029    1.733328    2.576490
    6.900000    1.213815    1.616422    2.785050
    7.000000    1.234909    1.504111    2.786669
    7.100000    1.203768    1.397956    2.309420
    7.200000    1.210675    1.436763    2.167333
    7.300000    1.332841    1.632413    2.263273
    7.400000    1.535630    1.720500    2.354323
    7.500000    1.773762    1.844255    2.580196
    7.600000    1.949101    2.122262    2.542116
    7.700000    2.151627    2.261958    2.164935
    7.800000    2.126524    2.185628    2.078136
    7.900000    2.075700    2.337759    2.181022
    8.000000    2.445955    2.625082    2.102170
    8.100000    2.690789    2.696842    2.134554
    8.200000    2.495275    2.634263    2.129394
    8.300000    2.484509    2.614196    2.032856
    8.400000    2.765868    2.801387    1.881838
    8.500000    2.786315    2.929780    1.721597
    8.600000    2.720441    3.193226    1.872158
    8.700000    2.905211    3.459700    2.194712
    8.800000    3.359299    3.557649    2.501678
    8.900000    4.032881    3.796740    2.825066
    9.000000    4.227973    4.172026    3.189594
    9.100000    4.329571    4.458297    3.584175
    9.200000    4.354547    4.455980    3.822354
    9.300000    4.121266    4.554690    3.872302
    9.400000    4.131814    4.506333    4.039896
    9.500000    4.190139    4.405988    3.931267
    9.600000    3.978029    4.143870    3.519944
    9.700000    3.786210    3.992202    3.341938
    9.800000    3.950378    4.306790    3.146289
    9.900000    4.036404    4.405218    2.964813
   10.000000    4.140167    4.192353    2.907302
   10.100000    4.253549    3.906774    2.832519
   10.200000    3.890840    3.806033    2.821513
   10.300000    3.761433    3.918147    2.839137
   10.400000    3.521969    3.713213    2.830241
   10.500000    3.344581    3.344025    2.814274
   10.600000    3.087496    2.870747    2.943007
   10.700000    2.642194    2.435148    3.417918
   10.800000    2.422944    2.320331    3.811141
   10.900000    2.416695    2.300305    3.687029
   11.000000    2.331085    2.262964    3.644765
   11.100000    2.219822    2.200338    3.657893
   11.200000    2.222703    2.187344    3.698351
   11.300000    2.166964    2.049370    3.531097
   11.400000    2.288005    1.983134    3.506081
   11.500000    2.366565    2.002104    3.541469
   11.600000    2.251385    2.007023    3.239815
   11.700000    2.118622    1.996026    2.719504
   11.800000    2.110027    2.117273    2.414859
   11.900000    2.171060    2.193128    2.390114
   12.000000    2.258335    2.208008    2.489960
   12.100000    2.341869    2.222968    2.599180
   12.200000    2.366740    2.244122    2.591628
   12.300000    2.330059    2.286915    2.600928
   12.500000    2.104613    2.130934    2.502142
   13.000000    1.739186    1.852003    1.984540
   13.500000    1.740145    1.740035    1.674836
   14.000000    1.590149    1.610159    1.457454
   14.500000    1.666223    1.694197    1.555931
   15.000000    1.728387    1.663715    1.440340
   15.500000    1.579008    1.549030    1.478911
   16.000000    1.451820    1.496810    1.361900
   16.500000    1.334639    1.356866    1.153661
   17.000000    1.141300    1.125073    1.100912
   17.500000    1.156079    1.175845    1.207888
   18.000000    1.182917    1.214359    1.189236
   18.500000    1.253437    1.226517    1.243401
   19.000000    1.312776    1.312236    1.355319
   19.500000    1.317415    1.341108    1.324338
   20.000000    1.727336    1.723937    1.336765
   20.500000    1.799629    1.801317    1.332103
   21.000000    1.410457    1.412299    1.215047
   21.500000    1.317076    1.365744    1.287891
   22.000000    1.179067    1.261567    1.379589
   22.500000    1.344620    1.220251    1.509982
   23.000000    1.263368    1.114603    1.559730
   23.500000    0.896322    0.910554    1.215847
   24.000000    0.951371    0.954091    1.249138
```

Every transition under 30 eV was moved up by the 0.665 eV that brings the gap to HSE06's, with its dipole kept, and ε₁ was found again. That takes the mean static permittivity from 3.64 to 3.44, with principal values from 3.37 to 3.51.

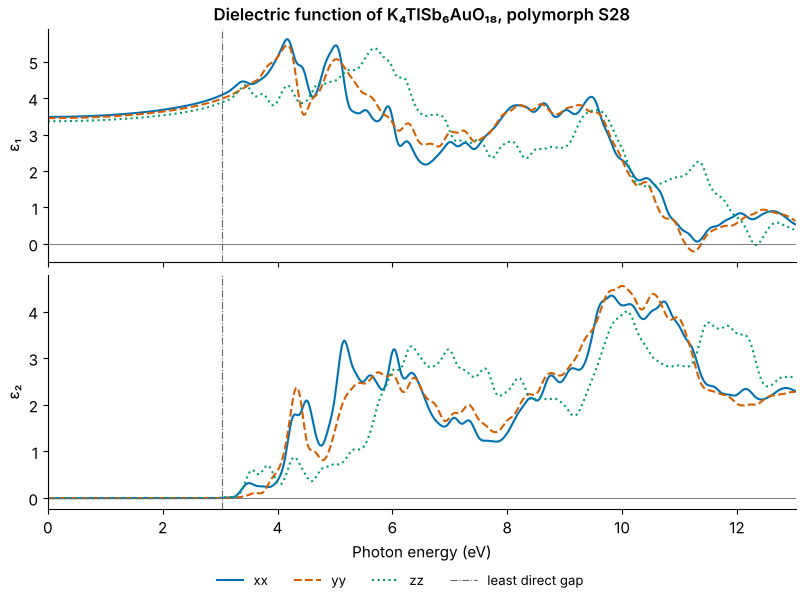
The real (top) and imaginary (bottom) diagonal parts of the dielectric tensor from independent transitions in r²SCAN+rVV10, moved up by 0.67 eV to HSE06's gap, smoothed by 0.05 eV.

The table gives the tensor that results, in the axes above, each value as a mean over 0.02 eV. The complex index is n + ik = √ε, the absorption coefficient is α = 4πk/λ, and the reflectance face on is |(√ε − 1)/(√ε + 1)|². In the table n, k and α are those of the mean of the tensor's diagonal, and R is the mean over its three principal polarisations.

| Energy (eV) | ε₁ xx | ε₁ yy | ε₁ zz | ε₁ xy | ε₁ xz | ε₁ yz | ε₂ xx | ε₂ yy | ε₂ zz | ε₂ xy | ε₂ xz | ε₂ yz | n | k | α (1/µm) | R (%) |
| --- | --- | --- | --- | --- | --- | --- | --- | --- | --- | --- | --- | --- | --- | --- | --- | --- |
| 0.0 | 3.49 | 3.45 | 3.37 | -0.03 | 0.00 | 0.00 | 0.00 | 0.00 | 0.00 | 0.00 | 0.00 | 0.00 | 1.853 | 0.000 | 0.00 | 8.9 |
| 0.5 | 3.50 | 3.46 | 3.38 | -0.03 | 0.00 | 0.00 | 0.00 | 0.00 | 0.00 | 0.00 | 0.00 | 0.00 | 1.856 | 0.000 | 0.00 | 9.0 |
| 1.0 | 3.53 | 3.49 | 3.40 | -0.04 | 0.00 | 0.00 | 0.00 | 0.00 | 0.00 | 0.00 | 0.00 | 0.00 | 1.864 | 0.000 | 0.00 | 9.1 |
| 1.5 | 3.59 | 3.55 | 3.45 | -0.04 | 0.00 | 0.00 | 0.00 | 0.00 | 0.00 | 0.00 | 0.00 | 0.00 | 1.879 | 0.000 | 0.00 | 9.3 |
| 2.0 | 3.68 | 3.63 | 3.53 | -0.05 | 0.00 | 0.00 | 0.00 | 0.00 | 0.00 | 0.00 | 0.00 | 0.00 | 1.901 | 0.000 | 0.00 | 9.6 |
| 2.1 | 3.70 | 3.65 | 3.55 | -0.05 | 0.00 | 0.00 | 0.00 | 0.00 | 0.00 | 0.00 | 0.00 | 0.00 | 1.907 | 0.000 | 0.00 | 9.7 |
| 2.2 | 3.73 | 3.68 | 3.57 | -0.05 | 0.00 | 0.00 | 0.00 | 0.00 | 0.00 | 0.00 | 0.00 | 0.00 | 1.913 | 0.000 | 0.00 | 9.8 |
| 2.3 | 3.76 | 3.70 | 3.59 | -0.05 | 0.00 | 0.00 | 0.00 | 0.00 | 0.00 | 0.00 | 0.00 | 0.00 | 1.920 | 0.000 | 0.00 | 9.9 |
| 2.4 | 3.79 | 3.73 | 3.62 | -0.05 | 0.00 | 0.00 | 0.00 | 0.00 | 0.00 | 0.00 | 0.00 | 0.00 | 1.927 | 0.000 | 0.00 | 10.0 |
| 2.5 | 3.82 | 3.76 | 3.65 | -0.06 | 0.00 | 0.00 | 0.00 | 0.00 | 0.00 | 0.00 | 0.00 | 0.00 | 1.935 | 0.000 | 0.00 | 10.1 |
| 2.6 | 3.86 | 3.79 | 3.68 | -0.06 | 0.00 | 0.00 | 0.00 | 0.00 | 0.00 | 0.00 | 0.00 | 0.00 | 1.944 | 0.000 | 0.00 | 10.3 |
| 2.7 | 3.90 | 3.83 | 3.72 | -0.06 | 0.00 | 0.00 | 0.00 | 0.00 | 0.00 | 0.00 | 0.00 | 0.00 | 1.953 | 0.000 | 0.00 | 10.4 |
| 2.8 | 3.95 | 3.87 | 3.76 | -0.07 | 0.00 | 0.00 | 0.00 | 0.00 | 0.00 | 0.00 | 0.00 | 0.00 | 1.964 | 0.000 | 0.00 | 10.6 |
| 2.9 | 4.00 | 3.92 | 3.81 | -0.07 | 0.00 | 0.00 | 0.00 | 0.00 | 0.00 | 0.00 | 0.00 | 0.00 | 1.977 | 0.000 | 0.00 | 10.8 |
| 3.0 | 4.07 | 3.97 | 3.87 | -0.08 | 0.00 | 0.00 | 0.00 | 0.00 | 0.00 | 0.00 | 0.00 | 0.00 | 1.992 | 0.000 | 0.00 | 11.0 |
| 3.1 | 4.14 | 4.02 | 3.93 | -0.09 | 0.00 | 0.00 | 0.01 | 0.00 | 0.03 | 0.00 | 0.00 | 0.00 | 2.007 | 0.004 | 0.12 | 11.2 |
| 3.2 | 4.23 | 4.09 | 4.00 | -0.10 | 0.00 | 0.00 | 0.01 | 0.00 | 0.02 | 0.00 | 0.00 | 0.00 | 2.026 | 0.002 | 0.08 | 11.5 |
| 3.3 | 4.39 | 4.18 | 4.15 | -0.12 | -0.01 | 0.01 | 0.05 | 0.01 | 0.04 | -0.01 | 0.00 | 0.00 | 2.059 | 0.008 | 0.28 | 12.0 |
| 3.4 | 4.49 | 4.26 | 4.35 | -0.12 | -0.01 | 0.01 | 0.24 | 0.04 | 0.18 | -0.05 | -0.01 | 0.01 | 2.090 | 0.036 | 1.25 | 12.5 |
| 3.5 | 4.39 | 4.37 | 4.34 | -0.11 | 0.00 | 0.00 | 0.35 | 0.06 | 0.59 | -0.05 | -0.02 | 0.00 | 2.091 | 0.080 | 2.83 | 12.5 |
| 3.6 | 4.39 | 4.45 | 4.00 | -0.11 | 0.02 | 0.02 | 0.27 | 0.13 | 0.58 | -0.09 | -0.02 | 0.01 | 2.070 | 0.079 | 2.88 | 12.2 |
| 3.7 | 4.51 | 4.56 | 4.12 | -0.06 | 0.03 | -0.02 | 0.25 | 0.08 | 0.47 | -0.07 | 0.02 | 0.03 | 2.098 | 0.064 | 2.42 | 12.6 |
| 3.8 | 4.61 | 4.86 | 4.08 | -0.08 | -0.02 | -0.03 | 0.24 | 0.18 | 0.74 | 0.00 | 0.02 | -0.02 | 2.127 | 0.091 | 3.49 | 13.1 |
| 3.9 | 4.84 | 4.97 | 3.76 | -0.22 | -0.01 | 0.01 | 0.24 | 0.45 | 0.62 | 0.04 | -0.01 | -0.02 | 2.129 | 0.103 | 4.05 | 13.1 |
| 4.0 | 5.12 | 5.11 | 3.88 | -0.35 | 0.01 | 0.01 | 0.36 | 0.55 | 0.28 | -0.17 | -0.01 | 0.00 | 2.171 | 0.091 | 3.71 | 13.6 |
| 4.1 | 5.49 | 5.37 | 4.26 | -0.18 | 0.01 | 0.00 | 0.61 | 0.87 | 0.31 | -0.38 | 0.01 | 0.00 | 2.249 | 0.133 | 5.52 | 14.9 |
| 4.2 | 5.72 | 5.54 | 4.41 | 0.10 | 0.00 | 0.01 | 1.42 | 1.54 | 0.71 | -0.37 | 0.00 | 0.01 | 2.301 | 0.266 | 11.32 | 16.0 |
| 4.3 | 4.99 | 4.90 | 4.04 | 0.25 | -0.01 | -0.02 | 1.89 | 2.44 | 0.93 | 0.05 | 0.01 | 0.00 | 2.191 | 0.400 | 17.45 | 15.3 |
| 4.4 | 4.94 | 3.62 | 3.84 | -0.39 | -0.02 | 0.00 | 1.71 | 2.24 | 0.69 | 0.18 | -0.01 | -0.02 | 2.067 | 0.374 | 16.68 | 13.7 |
| 4.5 | 4.58 | 3.54 | 3.89 | -0.41 | 0.00 | 0.02 | 2.25 | 1.14 | 0.48 | -0.48 | -0.02 | 0.00 | 2.026 | 0.318 | 14.49 | 12.5 |
| 4.6 | 3.92 | 4.03 | 4.17 | 0.02 | 0.02 | 0.00 | 1.73 | 1.02 | 0.31 | -0.57 | -0.01 | 0.01 | 2.026 | 0.252 | 11.74 | 12.5 |
| 4.7 | 4.19 | 4.08 | 4.44 | 0.17 | 0.01 | 0.00 | 1.17 | 0.94 | 0.53 | -0.37 | 0.01 | 0.00 | 2.069 | 0.213 | 10.14 | 12.7 |
| 4.8 | 4.83 | 4.45 | 4.37 | 0.08 | 0.01 | 0.00 | 1.10 | 0.76 | 0.67 | -0.38 | 0.00 | 0.01 | 2.143 | 0.196 | 9.55 | 13.6 |
| 4.9 | 5.20 | 4.88 | 4.45 | 0.30 | 0.02 | -0.01 | 1.57 | 1.00 | 0.68 | -0.53 | 0.02 | 0.00 | 2.214 | 0.245 | 12.16 | 14.9 |
| 5.0 | 5.52 | 5.11 | 4.46 | 0.50 | -0.02 | 0.01 | 2.08 | 1.45 | 0.74 | -0.38 | 0.03 | 0.00 | 2.265 | 0.314 | 15.89 | 15.8 |
| 5.1 | 5.23 | 5.01 | 4.59 | 0.85 | -0.04 | -0.01 | 3.26 | 1.93 | 0.71 | -0.26 | 0.00 | 0.01 | 2.266 | 0.435 | 22.47 | 16.8 |
| 5.2 | 3.92 | 4.75 | 4.77 | 0.86 | 0.00 | -0.01 | 3.41 | 2.23 | 0.86 | 0.53 | -0.02 | -0.01 | 2.174 | 0.498 | 26.24 | 16.2 |
| 5.3 | 3.64 | 4.55 | 4.78 | 0.18 | 0.00 | 0.01 | 2.77 | 2.35 | 1.05 | 0.72 | -0.01 | -0.03 | 2.134 | 0.482 | 25.89 | 15.5 |
| 5.4 | 3.54 | 4.30 | 4.78 | -0.07 | 0.02 | 0.03 | 2.61 | 2.50 | 1.04 | 0.48 | -0.02 | 0.01 | 2.108 | 0.486 | 26.59 | 15.3 |
| 5.5 | 3.70 | 4.11 | 5.03 | -0.26 | 0.04 | -0.01 | 2.43 | 2.44 | 1.07 | 0.43 | 0.03 | 0.00 | 2.121 | 0.466 | 26.00 | 15.3 |
| 5.6 | 3.59 | 4.08 | 5.29 | -0.44 | -0.02 | 0.01 | 2.69 | 2.51 | 1.34 | 0.13 | 0.05 | -0.01 | 2.141 | 0.510 | 28.95 | 16.0 |
| 5.7 | 3.35 | 3.93 | 5.41 | -0.32 | -0.05 | 0.02 | 2.53 | 2.68 | 1.79 | -0.16 | -0.02 | 0.02 | 2.129 | 0.548 | 31.68 | 15.9 |
| 5.8 | 3.38 | 3.60 | 5.21 | -0.12 | 0.03 | -0.02 | 2.30 | 2.70 | 2.24 | -0.23 | -0.05 | 0.02 | 2.096 | 0.575 | 33.82 | 15.6 |
| 5.9 | 3.85 | 3.52 | 5.08 | 0.01 | 0.05 | -0.02 | 2.40 | 2.58 | 2.39 | -0.20 | 0.03 | -0.02 | 2.118 | 0.579 | 34.64 | 15.9 |
| 6.0 | 3.57 | 3.37 | 4.86 | 0.03 | -0.03 | 0.01 | 3.31 | 2.69 | 2.80 | -0.11 | 0.05 | -0.02 | 2.102 | 0.698 | 42.46 | 17.0 |
| 6.1 | 2.57 | 3.03 | 4.50 | 0.04 | -0.03 | 0.01 | 2.96 | 2.46 | 2.71 | -0.20 | 0.00 | 0.02 | 1.961 | 0.691 | 42.74 | 15.5 |
| 6.2 | 2.82 | 3.24 | 4.64 | 0.27 | -0.01 | -0.03 | 2.47 | 2.21 | 2.88 | -0.15 | 0.01 | 0.00 | 1.991 | 0.632 | 39.74 | 14.9 |
| 6.3 | 2.80 | 3.36 | 4.23 | 0.26 | -0.03 | 0.01 | 2.70 | 2.47 | 3.31 | 0.19 | 0.01 | -0.02 | 1.991 | 0.710 | 45.32 | 15.7 |
| 6.4 | 2.41 | 2.97 | 3.76 | -0.12 | -0.03 | -0.01 | 2.65 | 2.64 | 3.18 | 0.25 | -0.03 | 0.01 | 1.897 | 0.744 | 48.27 | 15.2 |
| 6.5 | 2.21 | 2.71 | 3.56 | -0.21 | 0.01 | 0.00 | 2.35 | 2.34 | 3.00 | -0.10 | -0.01 | -0.03 | 1.823 | 0.703 | 46.29 | 13.8 |
| 6.6 | 2.16 | 2.73 | 3.49 | 0.01 | -0.03 | 0.02 | 2.01 | 2.13 | 2.83 | -0.19 | 0.00 | 0.00 | 1.793 | 0.647 | 43.29 | 12.7 |
| 6.7 | 2.28 | 2.77 | 3.56 | 0.07 | -0.01 | 0.00 | 1.75 | 2.07 | 2.80 | -0.11 | -0.03 | 0.00 | 1.801 | 0.612 | 41.58 | 12.3 |
| 6.8 | 2.45 | 2.62 | 3.54 | 0.10 | 0.00 | 0.01 | 1.60 | 1.92 | 2.88 | -0.10 | -0.02 | -0.01 | 1.796 | 0.594 | 40.92 | 11.9 |
| 6.9 | 2.63 | 2.83 | 3.50 | 0.13 | 0.01 | 0.02 | 1.50 | 1.60 | 3.08 | -0.05 | -0.02 | -0.02 | 1.819 | 0.567 | 39.64 | 11.9 |
| 7.0 | 2.85 | 3.12 | 3.07 | 0.15 | 0.00 | 0.05 | 1.63 | 1.74 | 3.25 | -0.04 | 0.00 | 0.01 | 1.837 | 0.600 | 42.59 | 12.7 |
| 7.1 | 2.67 | 3.02 | 2.78 | 0.16 | 0.00 | 0.01 | 1.77 | 1.85 | 2.90 | 0.06 | -0.02 | 0.05 | 1.788 | 0.608 | 43.73 | 12.2 |
| 7.2 | 2.72 | 3.12 | 2.86 | 0.11 | 0.00 | -0.03 | 1.54 | 1.80 | 2.76 | 0.09 | -0.01 | 0.01 | 1.795 | 0.566 | 41.31 | 11.8 |
| 7.3 | 2.80 | 3.08 | 2.78 | 0.02 | 0.00 | 0.00 | 1.70 | 2.03 | 2.73 | 0.15 | -0.02 | -0.01 | 1.801 | 0.599 | 44.29 | 12.3 |
| 7.4 | 2.56 | 2.79 | 2.78 | -0.06 | 0.02 | 0.02 | 1.59 | 1.94 | 2.57 | 0.00 | -0.04 | 0.01 | 1.746 | 0.582 | 43.62 | 11.4 |
| 7.5 | 2.68 | 2.83 | 2.89 | 0.10 | 0.07 | 0.01 | 1.27 | 1.66 | 2.64 | -0.03 | -0.01 | 0.02 | 1.755 | 0.529 | 40.22 | 10.9 |
| 7.6 | 2.94 | 2.94 | 2.72 | 0.10 | 0.05 | 0.00 | 1.23 | 1.60 | 2.82 | 0.10 | 0.07 | 0.02 | 1.774 | 0.531 | 40.88 | 11.3 |
| 7.7 | 3.07 | 3.04 | 2.32 | 0.01 | -0.04 | -0.01 | 1.23 | 1.46 | 2.65 | 0.15 | 0.07 | 0.01 | 1.751 | 0.508 | 39.64 | 11.1 |
| 7.8 | 3.23 | 3.27 | 2.43 | -0.10 | -0.04 | 0.02 | 1.21 | 1.40 | 2.19 | 0.11 | -0.01 | -0.01 | 1.782 | 0.448 | 35.45 | 10.7 |
| 7.9 | 3.46 | 3.53 | 2.71 | -0.12 | -0.02 | 0.03 | 1.23 | 1.48 | 2.20 | -0.04 | 0.00 | 0.05 | 1.851 | 0.443 | 35.44 | 11.4 |
| 8.0 | 3.67 | 3.61 | 2.78 | 0.03 | -0.03 | -0.03 | 1.38 | 1.69 | 2.28 | -0.08 | -0.01 | 0.06 | 1.891 | 0.472 | 38.27 | 12.1 |
| 8.1 | 3.81 | 3.69 | 2.85 | 0.02 | -0.02 | -0.06 | 1.62 | 1.73 | 2.44 | 0.03 | -0.02 | 0.01 | 1.923 | 0.501 | 41.14 | 12.8 |
| 8.2 | 3.81 | 3.84 | 2.62 | 0.01 | -0.02 | -0.02 | 1.85 | 1.96 | 2.63 | -0.03 | -0.04 | -0.04 | 1.931 | 0.555 | 46.14 | 13.6 |
| 8.3 | 3.79 | 3.77 | 2.30 | 0.02 | 0.01 | 0.02 | 2.00 | 2.17 | 2.42 | 0.03 | -0.06 | -0.01 | 1.903 | 0.578 | 48.60 | 13.5 |
| 8.4 | 3.67 | 3.65 | 2.43 | -0.04 | 0.06 | 0.00 | 2.19 | 2.25 | 2.08 | -0.03 | -0.04 | 0.02 | 1.892 | 0.575 | 48.93 | 13.1 |
| 8.5 | 3.60 | 3.73 | 2.64 | 0.07 | 0.05 | 0.00 | 2.06 | 2.18 | 2.13 | -0.10 | 0.02 | 0.01 | 1.906 | 0.557 | 48.00 | 13.0 |
| 8.6 | 3.88 | 3.88 | 2.58 | 0.22 | 0.02 | -0.02 | 2.17 | 2.45 | 2.17 | 0.03 | 0.01 | 0.03 | 1.945 | 0.582 | 50.73 | 13.8 |
| 8.7 | 3.83 | 3.71 | 2.64 | 0.13 | 0.03 | -0.04 | 2.59 | 2.67 | 2.09 | 0.25 | 0.02 | 0.00 | 1.947 | 0.630 | 55.57 | 14.2 |
| 8.8 | 3.48 | 3.55 | 2.67 | -0.08 | -0.01 | -0.01 | 2.64 | 2.68 | 2.15 | 0.25 | 0.02 | -0.01 | 1.913 | 0.652 | 58.11 | 14.1 |
| 8.9 | 3.49 | 3.56 | 2.63 | -0.16 | 0.01 | -0.03 | 2.45 | 2.62 | 2.10 | 0.13 | -0.01 | 0.01 | 1.902 | 0.628 | 56.61 | 13.7 |
| 9.0 | 3.71 | 3.70 | 2.65 | -0.17 | 0.01 | -0.04 | 2.56 | 2.66 | 2.00 | 0.12 | 0.03 | -0.04 | 1.934 | 0.622 | 56.75 | 14.0 |
| 9.1 | 3.62 | 3.75 | 2.77 | -0.26 | -0.01 | 0.00 | 2.81 | 2.86 | 1.80 | 0.04 | 0.02 | -0.03 | 1.946 | 0.640 | 59.02 | 14.3 |
| 9.2 | 3.53 | 3.80 | 3.14 | -0.26 | -0.01 | -0.02 | 2.76 | 2.99 | 1.74 | -0.10 | 0.01 | -0.03 | 1.973 | 0.633 | 59.02 | 14.5 |
| 9.3 | 3.74 | 3.82 | 3.47 | -0.14 | -0.01 | 0.01 | 2.75 | 3.29 | 1.98 | -0.21 | 0.01 | -0.07 | 2.027 | 0.659 | 62.14 | 15.5 |
| 9.4 | 3.99 | 3.65 | 3.62 | 0.00 | -0.02 | 0.09 | 3.04 | 3.51 | 2.30 | -0.16 | 0.00 | -0.04 | 2.065 | 0.715 | 68.09 | 16.6 |
| 9.5 | 4.08 | 3.61 | 3.68 | 0.00 | -0.01 | 0.06 | 3.60 | 3.61 | 2.61 | -0.05 | -0.01 | 0.06 | 2.098 | 0.780 | 75.11 | 17.8 |
| 9.6 | 3.64 | 3.60 | 3.68 | -0.10 | 0.00 | -0.01 | 4.18 | 3.92 | 2.95 | 0.00 | -0.03 | 0.01 | 2.100 | 0.877 | 85.37 | 19.1 |
| 9.7 | 3.17 | 3.35 | 3.58 | -0.22 | 0.04 | 0.06 | 4.23 | 4.31 | 3.32 | -0.14 | -0.01 | 0.03 | 2.069 | 0.955 | 93.88 | 19.9 |
| 9.8 | 2.85 | 2.91 | 3.31 | -0.07 | 0.02 | -0.03 | 4.38 | 4.47 | 3.69 | -0.33 | 0.04 | 0.09 | 2.022 | 1.033 | 102.61 | 20.7 |
| 9.9 | 2.40 | 2.64 | 2.92 | 0.11 | -0.01 | -0.06 | 4.26 | 4.46 | 3.84 | -0.27 | 0.02 | 0.01 | 1.951 | 1.073 | 107.65 | 20.9 |
| 10.0 | 2.31 | 2.32 | 2.65 | 0.16 | 0.00 | -0.04 | 4.11 | 4.59 | 3.92 | -0.15 | 0.01 | 0.00 | 1.908 | 1.102 | 111.73 | 21.1 |
| 10.1 | 2.17 | 1.95 | 2.22 | 0.06 | -0.02 | -0.02 | 4.16 | 4.46 | 4.05 | -0.10 | 0.01 | -0.02 | 1.849 | 1.143 | 116.99 | 21.5 |
| 10.2 | 1.86 | 1.68 | 1.73 | 0.11 | -0.01 | -0.01 | 4.14 | 4.36 | 3.80 | -0.24 | -0.02 | 0.00 | 1.763 | 1.162 | 120.16 | 21.5 |
| 10.3 | 1.71 | 1.56 | 1.63 | 0.31 | 0.01 | -0.02 | 3.88 | 4.03 | 3.44 | -0.12 | 0.00 | -0.02 | 1.696 | 1.115 | 116.36 | 20.3 |
| 10.4 | 1.82 | 1.75 | 1.58 | 0.21 | -0.01 | 0.01 | 3.81 | 4.08 | 3.30 | 0.09 | 0.02 | -0.02 | 1.707 | 1.093 | 115.21 | 19.9 |
| 10.5 | 1.75 | 1.53 | 1.55 | 0.05 | -0.02 | -0.01 | 4.02 | 4.38 | 3.05 | 0.01 | -0.01 | 0.00 | 1.696 | 1.126 | 119.82 | 20.4 |
| 10.6 | 1.55 | 1.06 | 1.64 | 0.15 | 0.00 | -0.02 | 4.03 | 4.36 | 2.96 | -0.04 | 0.00 | -0.01 | 1.651 | 1.146 | 123.08 | 20.7 |
| 10.7 | 1.36 | 0.74 | 1.66 | 0.10 | -0.01 | -0.02 | 4.25 | 4.11 | 2.87 | 0.04 | 0.01 | -0.04 | 1.613 | 1.160 | 125.83 | 21.1 |
| 10.8 | 0.80 | 0.68 | 1.75 | 0.10 | -0.02 | 0.03 | 4.13 | 3.82 | 2.82 | -0.04 | -0.01 | -0.06 | 1.553 | 1.156 | 126.49 | 21.0 |
| 10.9 | 0.66 | 0.70 | 1.82 | 0.16 | 0.00 | 0.06 | 3.82 | 3.84 | 2.83 | 0.03 | -0.03 | 0.00 | 1.535 | 1.139 | 125.87 | 20.8 |
| 11.0 | 0.46 | 0.33 | 1.84 | 0.09 | 0.00 | 0.01 | 3.70 | 3.90 | 2.85 | 0.01 | -0.01 | 0.01 | 1.495 | 1.166 | 129.96 | 21.6 |
| 11.1 | 0.33 | -0.02 | 1.87 | 0.20 | 0.02 | 0.03 | 3.41 | 3.57 | 2.81 | 0.01 | -0.02 | 0.00 | 1.427 | 1.144 | 128.71 | 21.6 |
| 11.2 | 0.23 | -0.19 | 2.05 | 0.15 | 0.02 | 0.02 | 3.31 | 3.20 | 2.83 | 0.16 | 0.02 | 0.03 | 1.394 | 1.116 | 126.72 | 21.7 |
| 11.3 | 0.01 | -0.22 | 2.27 | 0.03 | -0.02 | 0.00 | 2.94 | 2.70 | 3.05 | 0.15 | 0.01 | 0.02 | 1.354 | 1.070 | 122.52 | 21.5 |
| 11.4 | 0.16 | 0.07 | 2.22 | -0.02 | -0.01 | 0.01 | 2.53 | 2.37 | 3.61 | 0.07 | -0.02 | 0.01 | 1.373 | 1.033 | 119.33 | 20.0 |
| 11.5 | 0.41 | 0.29 | 1.68 | 0.03 | 0.01 | -0.01 | 2.40 | 2.31 | 3.81 | 0.02 | -0.03 | 0.03 | 1.368 | 1.038 | 121.00 | 19.0 |
| 11.6 | 0.48 | 0.39 | 1.42 | 0.07 | 0.03 | -0.01 | 2.41 | 2.29 | 3.67 | 0.03 | -0.01 | 0.00 | 1.352 | 1.032 | 121.36 | 18.5 |
| 11.7 | 0.51 | 0.44 | 1.30 | 0.11 | 0.01 | 0.00 | 2.27 | 2.23 | 3.61 | 0.06 | 0.01 | 0.03 | 1.334 | 1.013 | 120.17 | 17.9 |
| 11.8 | 0.66 | 0.51 | 1.18 | 0.09 | -0.01 | -0.04 | 2.23 | 2.21 | 3.71 | 0.16 | -0.01 | 0.04 | 1.343 | 1.011 | 120.89 | 17.6 |
| 11.9 | 0.70 | 0.48 | 0.85 | -0.02 | 0.02 | -0.06 | 2.21 | 2.15 | 3.66 | 0.16 | -0.02 | 0.00 | 1.311 | 1.019 | 122.94 | 17.6 |
| 12.0 | 0.83 | 0.57 | 0.73 | -0.04 | 0.03 | -0.03 | 2.19 | 2.01 | 3.51 | 0.10 | 0.00 | -0.05 | 1.299 | 0.990 | 120.41 | 16.8 |
| 12.1 | 0.85 | 0.70 | 0.60 | -0.05 | 0.03 | 0.02 | 2.34 | 1.98 | 3.51 | 0.08 | 0.02 | -0.05 | 1.308 | 0.997 | 122.29 | 16.9 |
| 12.2 | 0.70 | 0.78 | 0.27 | -0.05 | -0.01 | 0.04 | 2.34 | 2.01 | 3.47 | 0.05 | 0.03 | -0.01 | 1.276 | 1.022 | 126.38 | 17.7 |
| 12.3 | 0.66 | 0.82 | -0.06 | -0.03 | -0.01 | 0.02 | 2.18 | 2.00 | 3.08 | 0.03 | 0.00 | 0.04 | 1.212 | 0.999 | 124.48 | 17.6 |
| 12.4 | 0.77 | 0.93 | 0.02 | -0.02 | 0.02 | -0.04 | 2.10 | 2.03 | 2.58 | 0.06 | 0.01 | 0.04 | 1.201 | 0.932 | 117.11 | 16.2 |
| 12.5 | 0.86 | 0.94 | 0.32 | -0.05 | -0.01 | -0.04 | 2.13 | 2.15 | 2.38 | 0.05 | 0.04 | -0.01 | 1.233 | 0.901 | 114.13 | 15.1 |
| 12.6 | 0.90 | 0.88 | 0.53 | -0.06 | -0.04 | -0.02 | 2.20 | 2.20 | 2.41 | 0.02 | 0.01 | -0.02 | 1.259 | 0.902 | 115.14 | 14.9 |
| 12.7 | 0.89 | 0.84 | 0.61 | -0.04 | -0.02 | -0.02 | 2.29 | 2.21 | 2.54 | -0.03 | -0.03 | -0.02 | 1.275 | 0.921 | 118.50 | 15.3 |
| 12.8 | 0.79 | 0.81 | 0.52 | 0.03 | 0.01 | -0.01 | 2.36 | 2.23 | 2.60 | -0.03 | -0.02 | -0.04 | 1.266 | 0.947 | 122.89 | 16.1 |
| 12.9 | 0.66 | 0.76 | 0.46 | 0.04 | 0.02 | 0.03 | 2.36 | 2.26 | 2.60 | 0.04 | 0.00 | -0.04 | 1.248 | 0.965 | 126.12 | 16.6 |
| 13.0 | 0.53 | 0.63 | 0.38 | -0.02 | -0.01 | 0.04 | 2.30 | 2.28 | 2.60 | 0.05 | 0.02 | -0.01 | 1.217 | 0.983 | 129.53 | 17.2 |
| 13.5 | 0.51 | 0.61 | 0.10 | 0.01 | -0.01 | 0.02 | 1.90 | 1.79 | 2.14 | 0.02 | 0.03 | -0.03 | 1.093 | 0.888 | 121.57 | 15.5 |
| 14.0 | 0.69 | 0.65 | 0.26 | -0.04 | -0.01 | 0.04 | 1.74 | 1.73 | 1.71 | -0.01 | 0.00 | 0.03 | 1.082 | 0.799 | 113.31 | 13.2 |
| 14.5 | 0.70 | 0.70 | 0.37 | 0.01 | -0.02 | 0.01 | 1.54 | 1.63 | 1.49 | 0.04 | 0.00 | -0.01 | 1.061 | 0.732 | 107.57 | 11.4 |
| 15.0 | 0.82 | 0.81 | 0.61 | -0.04 | -0.03 | -0.02 | 1.69 | 1.64 | 1.48 | 0.03 | 0.00 | -0.02 | 1.123 | 0.714 | 108.59 | 10.5 |
| 15.5 | 0.75 | 0.66 | 0.53 | 0.00 | 0.00 | 0.01 | 1.75 | 1.74 | 1.49 | -0.01 | 0.00 | 0.02 | 1.101 | 0.753 | 118.32 | 11.6 |
| 16.0 | 0.50 | 0.57 | 0.58 | -0.01 | 0.01 | -0.02 | 1.73 | 1.63 | 1.51 | -0.02 | -0.02 | 0.01 | 1.063 | 0.762 | 123.61 | 12.1 |
| 16.5 | 0.47 | 0.55 | 0.51 | -0.06 | 0.00 | 0.00 | 1.47 | 1.44 | 1.37 | 0.02 | 0.00 | -0.01 | 1.006 | 0.710 | 118.80 | 11.2 |
| 17.0 | 0.51 | 0.52 | 0.47 | -0.01 | -0.01 | 0.01 | 1.38 | 1.37 | 1.22 | -0.03 | 0.01 | 0.02 | 0.977 | 0.676 | 116.47 | 10.5 |
| 17.5 | 0.53 | 0.50 | 0.65 | 0.02 | 0.00 | -0.03 | 1.13 | 1.15 | 1.07 | -0.01 | 0.01 | 0.00 | 0.951 | 0.588 | 104.37 | 8.4 |
| 18.0 | 0.68 | 0.73 | 0.79 | 0.00 | 0.01 | 0.02 | 1.20 | 1.12 | 1.20 | 0.02 | 0.01 | -0.01 | 1.030 | 0.571 | 104.11 | 7.4 |
| 18.5 | 0.75 | 0.77 | 0.76 | 0.02 | -0.01 | 0.01 | 1.20 | 1.20 | 1.19 | 0.07 | 0.00 | 0.00 | 1.043 | 0.573 | 107.35 | 7.3 |
| 19.0 | 0.79 | 0.81 | 0.77 | -0.04 | 0.00 | 0.00 | 1.22 | 1.21 | 1.26 | 0.02 | 0.00 | 0.00 | 1.061 | 0.580 | 111.64 | 7.4 |
| 19.5 | 0.82 | 0.80 | 0.74 | -0.01 | 0.02 | -0.01 | 1.34 | 1.32 | 1.38 | 0.01 | 0.02 | 0.01 | 1.083 | 0.621 | 122.67 | 8.3 |
| 20.0 | 0.79 | 0.86 | 0.70 | -0.05 | 0.01 | 0.01 | 1.35 | 1.35 | 1.24 | -0.02 | 0.01 | -0.01 | 1.076 | 0.611 | 123.85 | 8.1 |
| 20.5 | 0.92 | 0.91 | 0.65 | -0.01 | 0.01 | -0.01 | 1.58 | 1.67 | 1.40 | -0.07 | -0.01 | 0.00 | 1.137 | 0.681 | 141.49 | 9.7 |
| 21.0 | 0.57 | 0.54 | 0.56 | 0.01 | -0.02 | 0.01 | 1.73 | 1.74 | 1.40 | 0.03 | -0.01 | -0.01 | 1.066 | 0.762 | 162.09 | 12.0 |
| 21.5 | 0.17 | 0.13 | 0.48 | 0.06 | 0.01 | 0.02 | 1.48 | 1.52 | 1.23 | -0.06 | 0.01 | 0.03 | 0.920 | 0.766 | 167.01 | 13.9 |
| 22.0 | 0.11 | 0.11 | 0.59 | 0.02 | -0.02 | 0.00 | 1.42 | 1.43 | 1.20 | -0.02 | -0.02 | 0.01 | 0.908 | 0.744 | 165.81 | 13.6 |
| 22.5 | 0.15 | 0.16 | 0.48 | 0.06 | 0.00 | -0.02 | 1.19 | 1.18 | 1.46 | 0.02 | 0.00 | 0.00 | 0.884 | 0.722 | 164.65 | 13.5 |
| 23.0 | 0.23 | 0.08 | 0.50 | 0.01 | 0.02 | -0.03 | 1.25 | 1.23 | 1.34 | 0.04 | 0.00 | 0.00 | 0.886 | 0.717 | 167.20 | 13.3 |
| 23.5 | -0.02 | -0.03 | 0.13 | -0.06 | -0.01 | -0.03 | 1.32 | 1.21 | 1.71 | 0.06 | 0.02 | -0.02 | 0.848 | 0.832 | 198.07 | 17.7 |
| 24.0 | -0.11 | -0.03 | -0.13 | -0.03 | 0.01 | -0.01 | 1.02 | 0.89 | 1.26 | 0.03 | 0.00 | 0.01 | 0.697 | 0.758 | 184.49 | 19.3 |
| 24.5 | 0.11 | 0.09 | -0.14 | -0.02 | 0.00 | 0.02 | 0.85 | 0.89 | 1.24 | -0.03 | 0.01 | -0.01 | 0.712 | 0.698 | 173.35 | 16.6 |

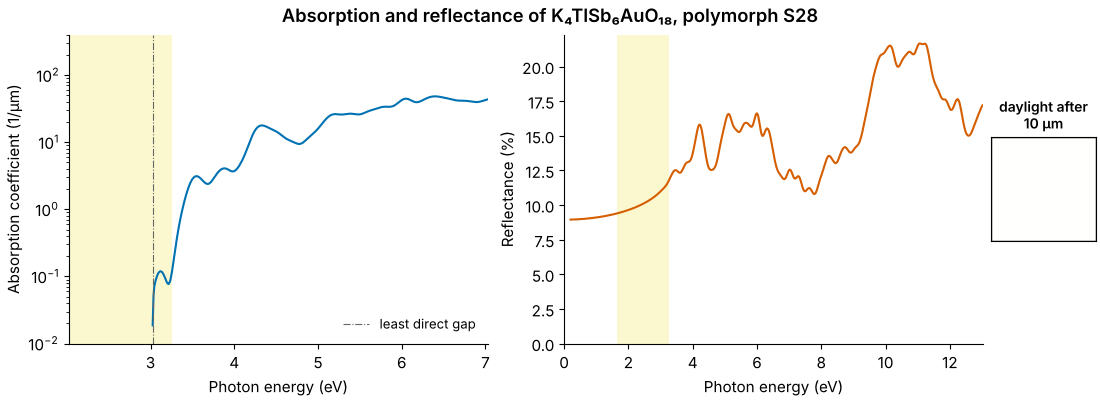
The absorption coefficient of the mean permittivity (left), and the reflectance face on as a mean over polarisations, smoothed by 0.05 eV (middle), moved up by 0.67 eV to HSE06's gap. Yellow marks the visible range. The square is the colour of daylight after 10 µm of the crystal, with no loss to reflection.

Daylight that has passed 10 µm of the crystal has the CIELAB coordinates L* 100, a* 0, b* 0, which is colourless. With no shift it has L* 95, a* -12, b* 98, which is yellow. Daylight and the eye are the CIE's standards, D65 and the observer of 1931. Excitons, which are left out, absorb below the gap, and so could colour it.

These are the most prominent peaks of the mean ε₂ between bands below 13 eV, after smoothing by 0.1 eV. The shares are those of the transitions within 0.25 eV of each, by the shells on which they start and end.

| Energy (eV) | ε₂ | Largest shares |
| --- | --- | --- |
| 4.34 | 1.52 | O p → O p 13%, Au d → O p 9% and Tl s → O p 9% |
| 6.34 | 2.74 | O p → O p 29% and O p → Sb s 18% |
| 10.00 | 4.20 | O p → O p 19%, O p → Sb p 17% and O p → K d 11% |

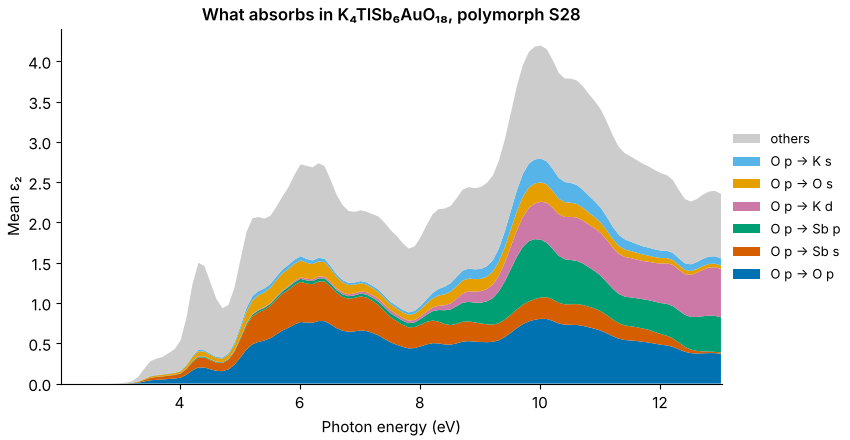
The mean ε₂, moved up by 0.67 eV to HSE06's gap, smoothed by 0.1 eV and split by the shells on which its transitions start and end. The shares are those at the coarser mesh's points, by the states' weights in the atoms' spheres.

#### Energy loss and films

A fast electron loses energy in proportion to −Im(1/ε), which peaks at a plasmon, where ε₁ passes through zero. A peak at which ε₁ stays far from zero comes from transitions between bands, and the main plasmon can lie above the range shown. Local fields, which are left out, move such peaks, and transitions above 30 eV count here only by their static part. The curve is highest near the end of its range, and isn't reliable there, since local fields can damp such a rise strongly and the calculated bands are running out.

A free-standing film of thickness d passes the share |(1 − r²) e^(iδ) / (1 − r² e^(2iδ))|² of the light, with r = (√ε − 1)/(√ε + 1) and δ = 2π √ε d/λ. The table gives it in %, for the mean permittivity.

| Wavelength (nm) | 50 nm | 200 nm | 1000 nm |
| --- | --- | --- | --- |
| 193 | 7.7 | 0.0 | 0.0 |
| 248 | 37.7 | 3.0 | 0.0 |
| 355 | 56.4 | 40.1 | 5.0 |
| 405 | 63.7 | 97.6 | 84.4 |
| 486 | 68.6 | 68.4 | 99.8 |
| 589 | 74.3 | 76.6 | 67.8 |
| 656 | 77.5 | 90.7 | 83.8 |
| 1064 | 89.1 | 77.7 | 69.3 |
| 1550 | 94.4 | 69.7 | 71.6 |
| 2500 | 97.7 | 78.1 | 69.8 |

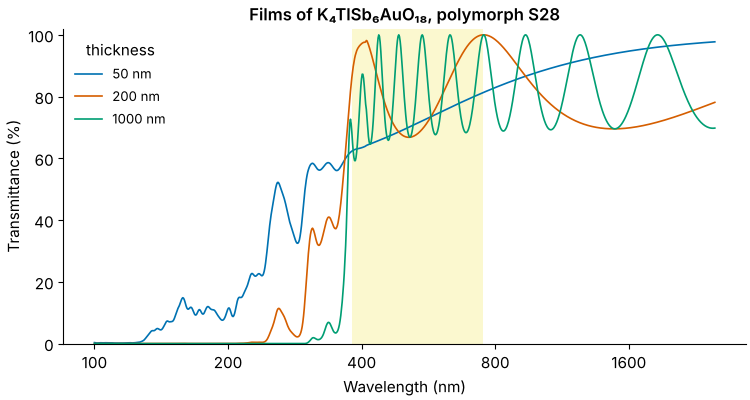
The transmittance of free-standing films of fine grains, with their interference fringes, moved up by 0.67 eV to HSE06's gap. Yellow marks the visible range.

#### Refractive index

Under the gap the principal indices are the roots of the tensor's eigenvalues, and the birefringence is the greatest less the least. The lattice's part, which lowers the index in the infrared, is left out.

| Wavelength (nm) | Least | Middle | Greatest | Mean | Birefringence |
| --- | --- | --- | --- | --- | --- |
| 486 | 1.914 | 1.935 | 1.968 | 1.939 | 0.054 |
| 589 | 1.884 | 1.904 | 1.932 | 1.907 | 0.048 |
| 656 | 1.873 | 1.893 | 1.919 | 1.895 | 0.046 |
| 1064 | 1.849 | 1.867 | 1.889 | 1.868 | 0.040 |
| 1550 | 1.841 | 1.859 | 1.880 | 1.860 | 0.039 |
| 2500 | 1.837 | 1.855 | 1.876 | 1.856 | 0.038 |
| 5000 | 1.836 | 1.853 | 1.874 | 1.854 | 0.038 |

The Abbe number is (n₅₈₉ − 1)/(n₄₈₆ − n₆₅₆) = 0.9068/0.04399 = 21. Infrared phonons and excitons, which are missing, would both lower it.

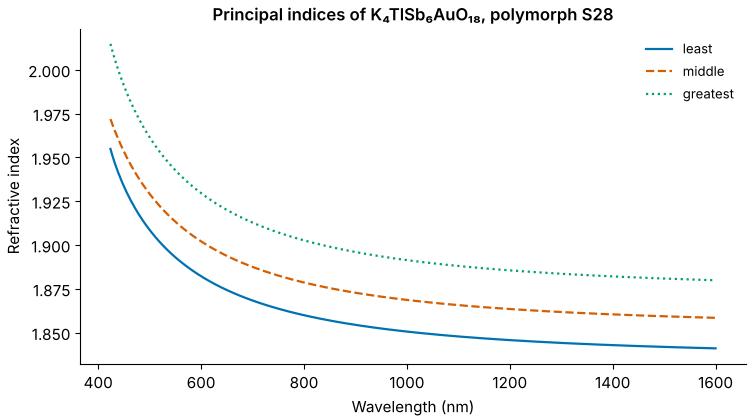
The three principal refractive indices where the crystal doesn't absorb by direct transitions, moved up by 0.67 eV to HSE06's gap. The lattice's part is left out.

Up to 2.27 eV the mean permittivity fits Sellmeier's form n² = 2.3112 + 1.1240 λ²/(λ² − 0.05269), with λ in µm, and misses by 8.9e-05 as a root mean square. From it come the group index, n − λ dn/dλ, and the dispersion of the group velocity, λ³/(2πc²) d²n/dλ². The lattice's part, which turns the dispersion negative in the infrared, is left out.

| Wavelength (nm) | Index | Group index | Dispersion (fs²/mm) |
| --- | --- | --- | --- |
| 589 | 1.907 | 2.031 | 474 |
| 656 | 1.895 | 1.990 | 384 |
| 1064 | 1.868 | 1.899 | 184 |
| 1550 | 1.860 | 1.874 | 117 |
| 2500 | 1.856 | 1.861 | 70 |

#### Excitons

The gap is indirect, so this is the exciton between the two band edges, and not the one that light makes directly. The band structure's run gave the edges' curvatures along x, y and z, as inverse masses in units of the free electron's: 0.441, 0.304, 0.042 for holes and 2.488, 2.478, 0.126 for electrons. Their means are 0.262 and 1.697, so the reduced mass is μ = 1/(0.262 + 1.697) = 0.510. With the electronic permittivity ε = 3.44, the hydrogen model binds an exciton by 13.606 eV × μ/ε² = 588 meV, at a radius of 0.529 Å × ε/μ = 3.6 Å. That radius is under 8 Å, the least at which the model is trusted here, so the number only says that the exciton is tightly bound.

#### As a solar absorber

A film of thickness d with a mirror behind it absorbs the share 1 − exp(−2αd) of each energy in the standard spectrum AM1.5G (ASTM G173, 1000 W/m²), which gives its short-circuit current J. Its dark current is taken as the emission of a perfect absorber with its gap of 2.8740 eV, without spin–orbit coupling, at 300 K: J₀ = 2πq (kT)³ (x² + 2x + 2) exp(−x)/(h³c²) = 1.80e-42 mA/cm², with q the electron's charge and x the gap over kT. So a weak edge lowers the current, and isn't allowed to raise the open-circuit voltage, V = kT ln(J/J₀ + 1)/q. The efficiency is the greatest power on the diode's curve, J × V × the fill factor, over the sunlight's. All the sunlight above the gap would give 2.6 mA/cm² and 6.1%, which is Shockley and Queisser's limit. Defects, reflection and transport are left out.

| Thickness (nm) | J (mA/cm²) | Share of the light above the gap (%) | V (V) | Fill factor | Efficiency (%) |
| --- | --- | --- | --- | --- | --- |
| 50 | 0.17 | 6 | 2.439 | 0.942 | 0.4 |
| 100 | 0.30 | 12 | 2.454 | 0.942 | 0.7 |
| 200 | 0.48 | 19 | 2.466 | 0.942 | 1.1 |
| 500 | 0.75 | 29 | 2.477 | 0.942 | 1.7 |
| 1000 | 0.92 | 36 | 2.483 | 0.943 | 2.2 |
| 2000 | 1.10 | 42 | 2.487 | 0.943 | 2.6 |
| 5000 | 1.38 | 53 | 2.493 | 0.943 | 3.2 |

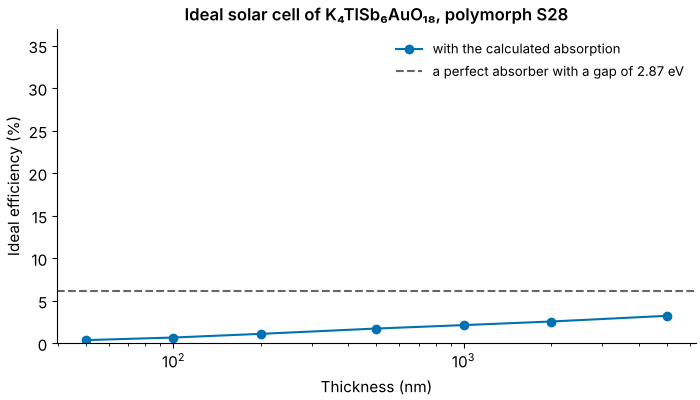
An ideal solar cell's efficiency against the film's thickness, with two passes of the light and a perfect absorber's dark current.

#### Error bars

Each value was found again from the coarser mesh's spectrum, and with the gap raised by its own error bar. Its error bar is the root of the sum of the two changes' squares. That covers the sampling of the Brillouin zone alone. The last column has each value with r²SCAN+rVV10's own gap, and so shows how much it hangs on the functional. Neither covers excitons, local fields or the lattice's motion.

|  | Finer mesh | Coarser mesh | Gap raised by its error bar | ± | With no shift |
| --- | --- | --- | --- | --- | --- |
| Mean electronic permittivity after the shift | 3.435 | 3.425 | 3.412 | 0.025 | 3.638 |
| Least principal permittivity | 3.368 | 3.346 | 3.346 | 0.031 | 3.559 |
| Greatest principal permittivity | 3.507 | 3.504 | 3.483 | 0.025 | 3.724 |
| Mean index at 589 nm | 1.9068 | 1.9027 | 1.8982 | 0.0096 | 1.9894 |
| Birefringence at 589 nm without local fields | 0.0478 | 0.0562 | 0.0466 | 0.0084 | 0.0595 |
| Abbe number | 20.6 | 21.3 | 21.7 | 1.3 | – |
| Energy at which absorption first reaches 1 per µm (eV) | 3.381 | 3.469 | 3.464 | 0.121 | 2.735 |
| Absorption 0.5 eV above the least direct gap (1/µm) | 3.05 | 2.22 | 3.12 | 0.84 | 2.46 |
| Absorption 1 eV above the least direct gap (1/µm) | 3.93 | 7.37 | 4.02 | 3.43 | 3.23 |
| Ideal solar efficiency of a 500 nm film (%) | 1.75 | 1.34 | 1.39 | 0.54 | 6.86 |
| Ideal solar efficiency of a 2 µm film (%) | 2.57 | 2.17 | 2.06 | 0.65 | 9.45 |
| Solar limit of a perfect absorber with the same gap (%) | 6.12 | 6.12 | 5.11 | 1.01 | 18.40 |
| Reflectance at 589 nm (%) | 9.73 | 9.67 | 9.60 | 0.14 | 10.95 |

The error bar of HSE06's gaps is the 0.0851 eV between its two meshes, and covers the mesh alone.

#### Limits

The least gap is 0.15 eV under the least direct one, and absorption between the two, which needs a phonon, is left out.

The shift rests on HSE06. Another hybrid can give another gap, which the error bars don't cover.

The exciton's radius is too small for the hydrogen model, so its binding is only a rough size.

Local fields differ between the axes, so they can change the birefringence by far more than its error bar here. A self-consistent response to a field includes them, and this spectrum doesn't.

Gaussians at a few k-points give the absorption just above the edge as separate bumps, and what they spill under the least direct gap is cut from ε₂ but kept in ε₁. So the onset and any thin film's efficiency are rough.



Further known sources of error: the limited number of empty bands.

## Carrier masses of K4TlSb6AuO18 (S28)

The bands are VASP's, in r²SCAN, with a Hubbard U where the polymorph has one.

The values are those of state S28, which stands for the polymorph.

### The bands

The cell, in Å, is the one relaxed in r²SCAN+rVV10, with 60 atoms. Tensors below are in its Cartesian frame, directions in square brackets are the nearest short multiples of its vectors, within 8°, and k-points are fractions of its reciprocal vectors.

```
    9.2845     0.0027     0.0007
    4.6332     8.0781    -0.0013
    3.0953     0.0182    12.3832
```

The density was found in r²SCAN without spin–orbit coupling, in VASP, with plane waves to 500 eV on a 4×3×2 mesh. rVV10, which serves the forces, is left out.

VASP printed these iterations, with the energy, its change and the residuals:

```
       N       E                     dE             d eps       ncg     rms          rms(c)
DAV:   1    -0.894123648176E+03   -0.89412E+03   -0.12772E+01 16840   0.325E+01    0.597E+00
DAV:   2    -0.893795906005E+03    0.32774E+00   -0.18810E+00 17540   0.222E+01    0.425E+00
DAV:   3    -0.893765478396E+03    0.30428E-01   -0.57042E-01 18200   0.694E+00    0.288E+00
DAV:   4    -0.893776915291E+03   -0.11437E-01   -0.11317E-01 18200   0.282E+00    0.193E+00
DAV:   5    -0.893781648364E+03   -0.47331E-02   -0.46302E-02 17990   0.186E+00    0.643E-01
DAV:   6    -0.893781000659E+03    0.64771E-03   -0.11406E-02 16910   0.112E+00    0.478E-01
DAV:   7    -0.893780977724E+03    0.22934E-04   -0.39730E-03 14990   0.409E-01    0.173E-01
DAV:   8    -0.893780988398E+03   -0.10674E-04   -0.80069E-04 10630   0.363E-01    0.142E-01
DAV:   9    -0.893780991251E+03   -0.28530E-05   -0.12263E-04  7580   0.232E-01    0.534E-02
DAV:  10    -0.893780993047E+03   -0.17956E-05   -0.11943E-04  7280   0.140E-01
   1 F= -.89378099E+03 E0= -.89378099E+03  d E =-.550623E-45
```

Transport needs the bands' slopes within a few kT of each edge, which a uniform mesh smooths over where a valley is narrow. So the levels were found on a 6×6×4 mesh, and its spacing was then halved at some of the places where a band bends sharply near an edge, the sharpest first. That gave 182 distinct k-points, 76 of them on the uniform mesh. 5 valence and 4 conduction bands come within 1.2 eV of the edges, and BoltzTraP2 fitted each by a Fourier series that reaches 91 Å in real space. The density, the levels and the fit took 17812 s on 60 CPUs (Intel Xeon).

These are the levels in eV that VASP returned at the 160 k-points that come nearest to either edge, with the nearest first. V1 is the highest valence level and C1 the lowest conduction level.

| k | V3 | V2 | V1 | C1 | C2 | C3 |
| --- | --- | --- | --- | --- | --- | --- |
| (0.5, 0.5, 0) | 2.3751 | 2.8493 | 3.3036 | 6.1206 | 6.4292 | 6.6279 |
| (0, 0, 0.5) | 2.3650 | 2.7837 | 3.1508 | 5.5438 | 5.7902 | 6.8633 |
| (0, 0, 0.375) | 2.3646 | 2.7753 | 3.1509 | 5.5450 | 5.7964 | 6.8614 |
| (0.5, 0.5, 0.25) | 2.3745 | 2.8547 | 3.3006 | 6.1413 | 6.4704 | 6.5639 |
| (0, 0, 0.25) | 2.3636 | 2.7548 | 3.1509 | 5.5473 | 5.8115 | 6.8564 |
| (0, 0, 0.125) | 2.3627 | 2.7343 | 3.1508 | 5.5493 | 5.8274 | 6.8506 |
| (0.5, 0.5, 0.5) | 2.3739 | 2.8603 | 3.2976 | 6.1675 | 6.4703 | 6.5787 |
| (0, 0, 0) | 2.3622 | 2.7257 | 3.1508 | 5.5498 | 5.8341 | 6.8479 |
| (0.5, 0.333, 0) | 2.3700 | 2.8695 | 3.2842 | 6.0499 | 6.5026 | 6.5754 |
| (0.5, 0.333, −0.25) | 2.3697 | 2.8745 | 3.2824 | 6.1130 | 6.4070 | 6.5676 |
| (0.5, 0.333, 0.25) | 2.3694 | 2.8719 | 3.2816 | 6.0441 | 6.5396 | 6.6036 |
| (0.5, 0.333, 0.5) | 2.3691 | 2.8770 | 3.2799 | 6.1020 | 6.4348 | 6.6104 |
| (0.083, 0, 0) | 2.3617 | 2.7477 | 3.1526 | 5.5731 | 5.8664 | 6.8307 |
| (0.083, 0, 0.125) | 2.3617 | 2.7517 | 3.1523 | 5.5742 | 5.8609 | 6.8314 |
| (0.083, 0, −0.125) | 2.3625 | 2.7586 | 3.1530 | 5.5746 | 5.8546 | 6.8342 |
| (0.083, 0.083, 0) | 2.3634 | 2.7369 | 3.1602 | 5.5754 | 5.8670 | 6.8372 |
| (0.083, 0.083, 0.125) | 2.3635 | 2.7411 | 3.1597 | 5.5763 | 5.8619 | 6.8408 |
| (0.083, 0.083, −0.125) | 2.3640 | 2.7485 | 3.1606 | 5.5767 | 5.8553 | 6.8394 |
| (0.083, 0, 0.25) | 2.3625 | 2.7682 | 3.1523 | 5.5773 | 5.8413 | 6.8355 |
| (0, 0.083, 0) | 2.3633 | 2.7344 | 3.1462 | 5.5776 | 5.8668 | 6.8061 |
| (0.083, 0, −0.25) | 2.3635 | 2.7778 | 3.1532 | 5.5780 | 5.8322 | 6.8393 |
| (0, 0.083, 0.125) | 2.3639 | 2.7425 | 3.1461 | 5.5782 | 5.8589 | 6.8102 |
| (0, 0.083, −0.125) | 2.3636 | 2.7427 | 3.1463 | 5.5785 | 5.8583 | 6.8068 |
| (0.083, 0.083, 0.25) | 2.3643 | 2.7586 | 3.1595 | 5.5788 | 5.8432 | 6.8475 |
| (0.083, 0.083, −0.25) | 2.3650 | 2.7689 | 3.1607 | 5.5796 | 5.8337 | 6.8452 |
| (0, 0.083, 0.25) | 2.3648 | 2.7620 | 3.1461 | 5.5800 | 5.8395 | 6.8164 |
| (0, 0.083, −0.25) | 2.3645 | 2.7623 | 3.1464 | 5.5803 | 5.8386 | 6.8115 |
| (0.083, 0, 0.375) | 2.3636 | 2.7875 | 3.1525 | 5.5809 | 5.8191 | 6.8400 |
| (0.083, 0, −0.375) | 2.3643 | 2.7942 | 3.1532 | 5.5815 | 5.8125 | 6.8425 |
| (0.083, 0.083, 0.375) | 2.3653 | 2.7790 | 3.1595 | 5.5818 | 5.8218 | 6.8529 |
| (0, 0.083, 0.375) | 2.3657 | 2.7815 | 3.1461 | 5.5819 | 5.8201 | 6.8204 |
| (0, 0.083, −0.375) | 2.3655 | 2.7818 | 3.1464 | 5.5821 | 5.8195 | 6.8169 |
| (0.083, 0.083, −0.375) | 2.3658 | 2.7862 | 3.1604 | 5.5824 | 5.8149 | 6.8509 |
| (0, 0.083, 0.5) | 2.3660 | 2.7896 | 3.1462 | 5.5827 | 5.8118 | 6.8204 |
| (0.083, 0, 0.5) | 2.3643 | 2.7982 | 3.1529 | 5.5828 | 5.8070 | 6.8427 |
| (0.083, 0.083, 0.5) | 2.3659 | 2.7903 | 3.1599 | 5.5834 | 5.8100 | 6.8540 |
| (0.333, 0.333, 0) | 2.3728 | 2.8250 | 3.2635 | 5.9031 | 6.2772 | 6.6362 |
| (0.333, 0.333, −0.25) | 2.3734 | 2.8416 | 3.2624 | 5.9859 | 6.1552 | 6.6369 |
| (0.333, 0.333, 0.25) | 2.3720 | 2.8279 | 3.2602 | 5.9104 | 6.2675 | 6.6638 |
| (0.333, 0.333, 0.5) | 2.3726 | 2.8445 | 3.2591 | 6.0023 | 6.1376 | 6.6629 |
| (0.333, 0.5, 0) | 2.3750 | 2.8404 | 3.2547 | 6.0964 | 6.4822 | 6.5548 |
| (0.333, 0.5, −0.25) | 2.3753 | 2.8532 | 3.2530 | 6.1521 | 6.4178 | 6.5332 |
| (0.333, 0.5, 0.25) | 2.3741 | 2.8438 | 3.2518 | 6.1066 | 6.4993 | 6.5552 |
| (0.333, 0.5, 0.5) | 2.3745 | 2.8565 | 3.2501 | 6.1675 | 6.4109 | 6.5529 |
| (0.5, 0.167, −0.25) | 2.3606 | 2.9182 | 3.2383 | 6.0569 | 6.4031 | 6.6199 |
| (0.5, 0.167, 0) | 2.3603 | 2.9165 | 3.2382 | 6.0004 | 6.5069 | 6.6216 |
| (0.5, 0.167, 0.5) | 2.3603 | 2.9173 | 3.2378 | 6.0532 | 6.4316 | 6.6382 |
| (0.5, 0.167, 0.25) | 2.3602 | 2.9156 | 3.2376 | 6.0005 | 6.5387 | 6.6358 |
| (0.333, 0.167, −0.25) | 2.3646 | 2.8676 | 3.2354 | 5.8830 | 6.0492 | 6.7550 |
| (0.333, 0.167, 0) | 2.3634 | 2.8539 | 3.2350 | 5.8006 | 6.1738 | 6.7546 |
| (0.333, 0.167, 0.5) | 2.3640 | 2.8682 | 3.2335 | 5.9005 | 6.0305 | 6.7703 |
| (0.333, 0.167, 0.25) | 2.3628 | 2.8544 | 3.2330 | 5.8084 | 6.1636 | 6.7711 |
| (0.167, 0.083, 0) | 2.3624 | 2.7762 | 3.1768 | 5.6185 | 5.9290 | 6.8379 |
| (0.167, 0.083, 0.125) | 2.3622 | 2.7763 | 3.1761 | 5.6197 | 5.9269 | 6.8403 |
| (0.25, 0.25, −0.125) | 2.3705 | 2.8077 | 3.2249 | 5.7846 | 6.0652 | 6.7434 |
| (0.25, 0.25, −0.25) | 2.3710 | 2.8207 | 3.2243 | 5.8224 | 6.0082 | 6.7490 |
| (0.083, −0.083, 0) | 2.3623 | 2.7731 | 3.1365 | 5.6244 | 5.9290 | 6.7572 |
| (0.25, 0.25, −0.375) | 2.3711 | 2.8286 | 3.2229 | 5.8646 | 5.9548 | 6.7574 |
| (0.25, 0.25, 0.25) | 2.3694 | 2.8034 | 3.2218 | 5.7772 | 6.0795 | 6.7606 |
| (0.25, 0.25, 0.5) | 2.3707 | 2.8269 | 3.2216 | 5.8535 | 5.9688 | 6.7652 |
| (0.25, 0.25, 0.375) | 2.3699 | 2.8165 | 3.2211 | 5.8102 | 6.0272 | 6.7671 |
| (0.167, 0.083, −0.125) | 2.3633 | 2.7876 | 3.1775 | 5.6264 | 5.9076 | 6.8405 |
| (0.083, −0.083, 0.125) | 2.3622 | 2.7767 | 3.1365 | 5.6270 | 5.9217 | 6.7568 |
| (0.083, −0.083, −0.125) | 2.3631 | 2.7824 | 3.1368 | 5.6294 | 5.9136 | 6.7614 |
| (0.167, 0.083, 0.25) | 2.3627 | 2.7880 | 3.1757 | 5.6294 | 5.9025 | 6.8459 |
| (0.25, 0.167, −0.125) | 2.3658 | 2.8182 | 3.2142 | 5.7281 | 6.0093 | 6.8017 |
| (0.25, 0.167, −0.25) | 2.3665 | 2.8304 | 3.2141 | 5.7623 | 5.9551 | 6.8064 |
| (0.083, 0.167, 0.125) | 2.3669 | 2.7467 | 3.1581 | 5.6333 | 5.9247 | 6.7815 |
| (0.25, 0.167, −0.375) | 2.3667 | 2.8375 | 3.2132 | 5.7981 | 5.9077 | 6.8132 |
| (0.25, 0.167, 0.5) | 2.3663 | 2.8356 | 3.2121 | 5.7896 | 5.9192 | 6.8193 |
| (0.333, −0.333, 0) | 2.3682 | 2.8895 | 3.2119 | 6.1310 | 6.5329 | 6.7606 |
| (0.333, −0.333, −0.25) | 2.3688 | 2.8952 | 3.2118 | 6.1503 | 6.5663 | 6.7277 |
| (0.25, 0.167, 0.25) | 2.3647 | 2.8133 | 3.2115 | 5.7218 | 6.0227 | 6.8155 |
| (0.25, 0.167, 0.375) | 2.3654 | 2.8256 | 3.2114 | 5.7520 | 5.9726 | 6.8208 |
| (0.5, 0, 0.5) | 2.3564 | 2.9429 | 3.2112 | 6.0496 | 6.5392 | 6.5957 |
| (0.333, −0.333, 0.25) | 2.3674 | 2.8906 | 3.2111 | 6.1494 | 6.5481 | 6.7399 |
| (0.333, −0.333, 0.5) | 2.3681 | 2.8965 | 3.2111 | 6.1707 | 6.5801 | 6.7104 |
| (0.083, −0.083, 0.25) | 2.3629 | 2.7909 | 3.1368 | 5.6364 | 5.8955 | 6.7601 |
| (0.5, 0, 0.25) | 2.3561 | 2.9445 | 3.2100 | 6.0240 | 6.5562 | 6.5857 |
| (0.5, 0, 0) | 2.3558 | 2.9461 | 3.2091 | 5.9990 | 6.5601 | 6.6237 |
| (0.167, 0, 0) | 2.3604 | 2.8005 | 3.1588 | 5.6400 | 5.9582 | 6.7831 |
| (0.083, −0.083, −0.25) | 2.3642 | 2.7988 | 3.1372 | 5.6406 | 5.8832 | 6.7662 |
| (0.083, 0.167, 0.25) | 2.3676 | 2.7636 | 3.1576 | 5.6412 | 5.9008 | 6.7893 |
| (0.167, 0, 0.125) | 2.3601 | 2.8006 | 3.1583 | 5.6414 | 5.9558 | 6.7827 |
| (0.167, 0.083, −0.25) | 2.3642 | 2.8039 | 3.1776 | 5.6414 | 5.8729 | 6.8452 |
| (0.167, 0.083, 0.375) | 2.3637 | 2.8044 | 3.1759 | 5.6448 | 5.8677 | 6.8504 |
| (0.083, 0.167, −0.25) | 2.3681 | 2.7735 | 3.1591 | 5.6457 | 5.8874 | 6.7854 |
| (0.083, −0.083, 0.375) | 2.3640 | 2.8074 | 3.1372 | 5.6491 | 5.8640 | 6.7647 |
| (0.167, 0.167, 0) | 2.3662 | 2.7646 | 3.1867 | 5.6493 | 5.9606 | 6.8060 |
| (0.167, 0, −0.125) | 2.3613 | 2.8103 | 3.1595 | 5.6501 | 5.9343 | 6.7858 |
| (0.167, 0.167, 0.125) | 2.3661 | 2.7650 | 3.1858 | 5.6504 | 5.9588 | 6.8104 |
| (0.25, 0.083, −0.25) | 2.3627 | 2.8494 | 3.1959 | 5.7569 | 5.9495 | 6.7946 |
| (0.25, 0.083, −0.375) | 2.3630 | 2.8553 | 3.1956 | 5.7957 | 5.8986 | 6.7968 |
| (0.25, 0.083, −0.125) | 2.3618 | 2.8390 | 3.1956 | 5.7212 | 6.0062 | 6.7932 |
| (0.083, 0.167, 0.375) | 2.3685 | 2.7831 | 3.1575 | 5.6519 | 5.8719 | 6.7952 |
| (0.25, 0.083, 0) | 2.3610 | 2.8302 | 3.1948 | 5.7014 | 6.0435 | 6.7931 |
| (0.25, 0.083, 0.5) | 2.3625 | 2.8533 | 3.1948 | 5.7865 | 5.9109 | 6.7991 |
| (0.083, −0.083, −0.375) | 2.3649 | 2.8130 | 3.1375 | 5.6530 | 5.8544 | 6.7688 |
| (0.25, 0.083, 0.125) | 2.3605 | 2.8282 | 3.1939 | 5.6995 | 6.0484 | 6.7952 |
| (0.25, 0.083, 0.375) | 2.3615 | 2.8445 | 3.1939 | 5.7464 | 5.9674 | 6.8000 |
| (0.25, 0.083, 0.25) | 2.3607 | 2.8341 | 3.1936 | 5.7151 | 6.0197 | 6.7984 |
| (0.167, 0, 0.25) | 2.3606 | 2.8106 | 3.1584 | 5.6538 | 5.9282 | 6.7848 |
| (0.083, 0.167, −0.375) | 2.3689 | 2.7901 | 3.1586 | 5.6560 | 5.8618 | 6.7921 |
| (0.167, 0.083, −0.375) | 2.3648 | 2.8155 | 3.1773 | 5.6561 | 5.8440 | 6.8494 |
| (0, 0.167, 0) | 2.3660 | 2.7587 | 3.1328 | 5.6563 | 5.9605 | 6.7300 |
| (0.083, −0.083, 0.5) | 2.3649 | 2.8165 | 3.1375 | 5.6572 | 5.8458 | 6.7681 |
| (0.167, 0.083, 0.5) | 2.3646 | 2.8158 | 3.1766 | 5.6577 | 5.8417 | 6.8515 |
| (0.333, 0, 0.5) | 2.3584 | 2.9131 | 3.1894 | 5.9562 | 6.1201 | 6.6556 |
| (0.333, 0, −0.25) | 2.3588 | 2.9147 | 3.1893 | 5.9373 | 6.1384 | 6.6517 |
| (0.167, 0.167, −0.125) | 2.3670 | 2.7768 | 3.1873 | 5.6586 | 5.9382 | 6.8082 |
| (0.083, 0.167, 0.5) | 2.3691 | 2.7940 | 3.1579 | 5.6590 | 5.8550 | 6.7960 |
| (0.167, 0.25, −0.125) | 2.3712 | 2.7795 | 3.1880 | 5.7419 | 6.0229 | 6.7418 |
| (0.167, 0.25, −0.25) | 2.3720 | 2.7963 | 3.1876 | 5.7677 | 5.9785 | 6.7497 |
| (0.333, 0, 0) | 2.3572 | 2.9077 | 3.1873 | 5.8568 | 6.2685 | 6.6514 |
| (0.333, 0, 0.25) | 2.3569 | 2.9060 | 3.1873 | 5.8668 | 6.2576 | 6.6555 |
| (0.167, 0.167, −0.25) | 2.3678 | 2.7941 | 3.1872 | 5.6760 | 5.9016 | 6.8146 |
| (0.167, 0.25, −0.375) | 2.3724 | 2.8084 | 3.1865 | 5.7960 | 5.9370 | 6.7578 |
| (0.167, 0.167, −0.375) | 2.3684 | 2.8066 | 3.1864 | 5.6932 | 5.8708 | 6.8214 |
| (0.167, 0.167, 0.25) | 2.3665 | 2.7776 | 3.1850 | 5.6614 | 5.9335 | 6.8187 |
| (0.167, 0.167, 0.5) | 2.3681 | 2.8069 | 3.1854 | 5.6948 | 5.8686 | 6.8257 |
| (0.167, 0.25, 0.5) | 2.3722 | 2.8089 | 3.1854 | 5.7985 | 5.9339 | 6.7626 |
| (0.167, 0.25, 0.25) | 2.3708 | 2.7808 | 3.1853 | 5.7452 | 6.0180 | 6.7530 |
| (0.167, 0.167, 0.375) | 2.3674 | 2.7950 | 3.1849 | 5.6793 | 5.8968 | 6.8251 |
| (0.167, 0.25, 0.375) | 2.3715 | 2.7976 | 3.1849 | 5.7719 | 5.9727 | 6.7611 |
| (0.167, 0.333, 0) | 2.3739 | 2.7852 | 3.1789 | 5.8435 | 6.1859 | 6.6613 |
| (0.167, 0.333, −0.25) | 2.3751 | 2.8098 | 3.1788 | 5.8983 | 6.0982 | 6.6791 |
| (0.167, 0, −0.25) | 2.3624 | 2.8243 | 3.1600 | 5.6696 | 5.8945 | 6.7885 |
| (0.167, 0.333, 0.25) | 2.3741 | 2.7968 | 3.1767 | 5.8659 | 6.1479 | 6.6786 |
| (0.167, 0.333, 0.5) | 2.3753 | 2.8211 | 3.1765 | 5.9524 | 6.0304 | 6.6942 |
| (0, 0.167, 0.25) | 2.3676 | 2.7825 | 3.1326 | 5.6721 | 5.9201 | 6.7423 |
| (0, 0.167, −0.25) | 2.3671 | 2.7830 | 3.1334 | 5.6728 | 5.9186 | 6.7368 |
| (0.333, −0.167, 0.5) | 2.3606 | 2.9313 | 3.1739 | 6.0772 | 6.4039 | 6.5893 |
| (0.167, 0, 0.375) | 2.3617 | 2.8246 | 3.1590 | 5.6740 | 5.8879 | 6.7874 |
| (0.25, 0, −0.375) | 2.3610 | 2.8790 | 3.1729 | 5.8561 | 5.9287 | 6.7207 |
| (0.333, −0.167, −0.25) | 2.3611 | 2.9329 | 3.1728 | 6.0585 | 6.4158 | 6.5854 |
| (0.25, 0, −0.25) | 2.3607 | 2.8747 | 3.1725 | 5.8044 | 5.9931 | 6.7199 |
| (0.25, 0, 0.5) | 2.3605 | 2.8771 | 3.1724 | 5.8422 | 5.9460 | 6.7211 |
| (0.25, 0, −0.125) | 2.3597 | 2.8667 | 3.1717 | 5.7631 | 6.0564 | 6.7189 |
| (0.333, −0.167, 0.25) | 2.3595 | 2.9289 | 3.1713 | 6.0232 | 6.5145 | 6.5783 |
| (0.25, 0, 0.375) | 2.3595 | 2.8702 | 3.1713 | 5.7924 | 6.0132 | 6.7207 |
| (0.25, 0, 0) | 2.3587 | 2.8598 | 3.1707 | 5.7409 | 6.0973 | 6.7181 |
| (0.25, 0, 0.25) | 2.3586 | 2.8622 | 3.1704 | 5.7565 | 6.0712 | 6.7195 |
| (0.333, −0.167, 0) | 2.3599 | 2.9305 | 3.1703 | 6.0086 | 6.5224 | 6.5755 |
| (0.25, 0, 0.125) | 2.3583 | 2.8579 | 3.1702 | 5.7388 | 6.1027 | 6.7182 |
| (0, 0.167, 0.375) | 2.3684 | 2.7994 | 3.1328 | 5.6867 | 5.8880 | 6.7474 |
| (0.167, 0, −0.375) | 2.3630 | 2.8342 | 3.1601 | 5.6898 | 5.8596 | 6.7897 |
| (0, 0.167, −0.375) | 2.3681 | 2.7998 | 3.1334 | 5.6873 | 5.8869 | 6.7435 |
| (0.167, 0, 0.5) | 2.3626 | 2.8344 | 3.1597 | 5.6921 | 5.8565 | 6.7893 |
| (0, 0.167, 0.5) | 2.3686 | 2.8065 | 3.1331 | 5.6944 | 5.8730 | 6.7477 |
| (0.083, 0.25, −0.375) | 2.3724 | 2.8051 | 3.1479 | 5.7907 | 5.9472 | 6.7236 |
| (0.083, 0.25, 0.5) | 2.3726 | 2.8085 | 3.1471 | 5.7998 | 5.9344 | 6.7280 |
| (0.167, 0.5, −0.25) | 2.3759 | 2.8604 | 3.1381 | 6.1295 | 6.4393 | 6.5791 |
| (0.167, −0.083, 0) | 2.3606 | 2.8335 | 3.1349 | 5.7094 | 6.0451 | 6.7006 |
| (0.167, 0.5, 0.5) | 2.3759 | 2.8668 | 3.1375 | 6.1677 | 6.3933 | 6.5959 |
| (0.167, −0.083, −0.375) | 2.3633 | 2.8597 | 3.1373 | 5.7885 | 5.9155 | 6.7094 |
| (0.167, −0.083, 0.5) | 2.3628 | 2.8598 | 3.1372 | 5.7929 | 5.9101 | 6.7085 |
| (0.167, 0.5, 0) | 2.3747 | 2.8471 | 3.1369 | 6.0750 | 6.5224 | 6.5501 |
| (0.167, −0.083, −0.25) | 2.3627 | 2.8520 | 3.1367 | 5.7534 | 5.9657 | 6.7077 |
| (0.167, 0.5, 0.25) | 2.3746 | 2.8537 | 3.1364 | 6.0994 | 6.4823 | 6.5713 |
| (0.167, −0.083, 0.375) | 2.3618 | 2.8522 | 3.1364 | 5.7598 | 5.9568 | 6.7057 |

BoltzTraP2 returned 3.3035 eV for the valence band's top and 5.5438 eV for the conduction band's bottom. Their difference is a gap of 2.240 eV, against 2.246 eV in the run that relaxed the cell, which had rVV10 and other settings. A semilocal gap is too narrow, and a hybrid functional widens it by mixing in exact exchange. In separate runs in our DFT code, the dielectric-dependent hybrid of r²SCAN made this state's gap 1.919 eV wider than r²SCAN did, so for transport the two sides were moved that much further apart. That matters only for carriers that heat excites across it, and leaves the masses as they are.

A series can swing between its points, so 40 further k-points beside the edges were calculated and kept out of the fit:

| k | V1 calculated | V1 fitted | C1 calculated | C1 fitted |
| --- | --- | --- | --- | --- |
| (0.005, −0.012, −0.011) | 3.1506 | 3.1506 | 5.5507 | 5.5506 |
| (−0.026, −0.009, 0.028) | 3.1513 | 3.1514 | 5.5515 | 5.5515 |
| (−0.016, 0.032, −0.071) | 3.1492 | 3.1492 | 5.5567 | 5.5567 |
| (−0.068, 0.059, 0.057) | 3.1429 | 3.1429 | 5.5942 | 5.5942 |
| (0.005, −0.012, 0.239) | 3.1507 | 3.1507 | 5.5486 | 5.5486 |
| (−0.026, −0.009, 0.278) | 3.1516 | 3.1516 | 5.5490 | 5.5490 |
| (−0.016, 0.032, 0.179) | 3.1493 | 3.1494 | 5.5560 | 5.5560 |
| (−0.068, 0.059, 0.307) | 3.1434 | 3.1434 | 5.6051 | 5.6052 |
| (0.005, −0.012, 0.489) | 3.1506 | 3.1506 | 5.5451 | 5.5451 |
| (−0.026, −0.009, −0.472) | 3.1513 | 3.1513 | 5.5470 | 5.5471 |
| (−0.016, 0.032, 0.429) | 3.1494 | 3.1494 | 5.5540 | 5.5541 |
| (−0.068, 0.059, −0.443) | 3.1433 | 3.1433 | 5.6098 | 5.6099 |
| (0.171, −0.012, −0.011) | 3.1562 | 3.1562 | 5.6528 | 5.6528 |
| (0.14, −0.009, 0.028) | 3.1541 | 3.1541 | 5.6188 | 5.6188 |
| (0.15, 0.032, −0.071) | 3.1647 | 3.1647 | 5.6141 | 5.6140 |
| (0.099, 0.059, 0.057) | 3.1609 | 3.1609 | 5.5750 | 5.5750 |
| (0.171, 0.155, −0.011) | 3.1875 | 3.1874 | 5.6448 | 5.6448 |
| (0.14, 0.158, 0.028) | 3.1775 | 3.1774 | 5.6322 | 5.6323 |
| (0.15, 0.199, −0.071) | 3.1823 | 3.1822 | 5.6734 | 5.6733 |
| (0.099, 0.226, 0.057) | 3.1584 | 3.1583 | 5.6960 | 5.6948 |
| (−0.495, 0.322, −0.011) | 3.2807 | 3.2808 | 6.0504 | 6.0506 |
| (0.474, 0.325, 0.028) | 3.2850 | 3.2850 | 6.0160 | 6.0170 |
| (0.484, 0.365, −0.071) | 3.2922 | 3.2921 | 6.0689 | 6.0705 |
| (0.432, 0.392, 0.057) | 3.2934 | 3.2934 | 6.0244 | 6.0307 |
| (−0.495, 0.322, −0.261) | 3.2789 | 3.2789 | 6.1129 | 6.1132 |
| (0.474, 0.325, −0.222) | 3.2839 | 3.2838 | 6.0846 | 6.0867 |
| (0.484, 0.365, −0.321) | 3.2891 | 3.2890 | 6.1303 | 6.1266 |
| (0.432, 0.392, −0.193) | 3.2927 | 3.2926 | 6.0866 | 6.0885 |
| (−0.495, 0.488, −0.011) | 3.3034 | 3.3034 | 6.1207 | 6.1203 |
| (0.474, 0.491, 0.028) | 3.3024 | 3.3024 | 6.1166 | 6.1169 |
| (0.484, −0.468, −0.071) | 3.3015 | 3.3015 | 6.1190 | 6.1178 |
| (0.432, −0.441, 0.057) | 3.2884 | 3.2882 | 6.1335 | 6.1245 |
| (−0.495, 0.488, 0.239) | 3.3006 | 3.3006 | 6.1365 | 6.1374 |
| (0.474, 0.491, 0.278) | 3.2988 | 3.2988 | 6.1351 | 6.1370 |
| (0.484, −0.468, 0.179) | 3.3001 | 3.3001 | 6.1379 | 6.1337 |
| (0.432, −0.441, 0.307) | 3.2849 | 3.2847 | 6.1628 | 6.1548 |
| (−0.495, 0.488, 0.489) | 3.2974 | 3.2974 | 6.1669 | 6.1669 |
| (0.474, 0.491, −0.472) | 3.2966 | 3.2966 | 6.1673 | 6.1668 |
| (0.484, −0.468, 0.429) | 3.2963 | 3.2962 | 6.1673 | 6.1645 |
| (0.432, −0.441, −0.443) | 3.2835 | 3.2834 | 6.1696 | 6.1669 |

Over all the bands, weighted by how near each level is to its edge, the root mean square miss is 0.3 meV. The series doesn't overshoot the calculated edges.

### Valleys and band edges

A valley is a minimum of a band's distance from the gap. Minima with a barrier of under 15 meV between them count as one valley, which is placed at a point of symmetry if it holds one, and its depth is that of its lowest point. These lie within 0.3 eV of their edge. Copies are those that symmetry makes, less any that are joined in that way, and more copies or bands hold more carriers at the same energy.

| Carriers | k | Depth (eV) | Copies | Bands |
| --- | --- | --- | --- | --- |
| holes | (0.5, 0.5, 0) | 0.000 | 1 | 1 |
| electrons | (0, 0, 0.5) | 0.000 | 1 | 1 |
| electrons | (0, 0, 0.5) | 0.246 | 1 | 1 |

The highest valence band is 0.25 eV wide among the calculated points, and the lowest conduction band 0.63 eV.

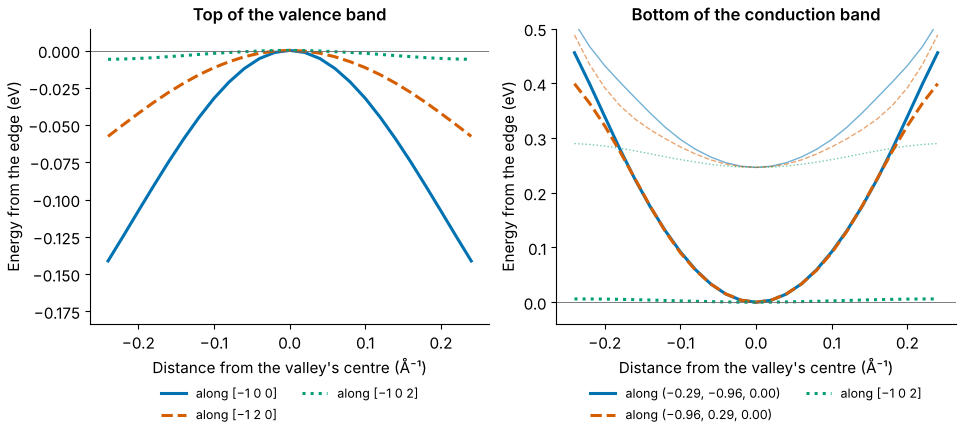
The interpolated bands of K4TlSb6AuO18 (S28) near each edge, in r²SCAN, along the three principal axes of that side's conductivity. Thick lines are the band at the edge, and thin ones any of the next three that come into view. The two panels have their own scales.

The band at the holes' edge, in eV from that edge, through k = (0.5, 0.5, 0):

| Distance (Å⁻¹) | Along [−1 0 0] | Along [−1 2 0] | Along [−1 0 2] |
| --- | --- | --- | --- |
| −0.24 | −0.1412 | −0.0576 | −0.0059 |
| −0.22 | −0.1246 | −0.0498 | −0.0057 |
| −0.20 | −0.1077 | −0.0422 | −0.0053 |
| −0.18 | −0.0910 | −0.0349 | −0.0048 |
| −0.16 | −0.0747 | −0.0281 | −0.0041 |
| −0.14 | −0.0593 | −0.0219 | −0.0034 |
| −0.12 | −0.0450 | −0.0163 | −0.0026 |
| −0.10 | −0.0321 | −0.0115 | −0.0019 |
| −0.08 | −0.0211 | −0.0075 | −0.0013 |
| −0.06 | −0.0121 | −0.0042 | −0.0008 |
| −0.04 | −0.0054 | −0.0018 | −0.0003 |
| −0.02 | −0.0013 | −0.0004 | 0.0000 |
| 0.00 | 0.0001 | 0.0001 | 0.0001 |
| 0.02 | −0.0013 | −0.0004 | 0.0000 |
| 0.04 | −0.0054 | −0.0018 | −0.0003 |
| 0.06 | −0.0121 | −0.0042 | −0.0008 |
| 0.08 | −0.0211 | −0.0075 | −0.0013 |
| 0.10 | −0.0321 | −0.0115 | −0.0019 |
| 0.12 | −0.0450 | −0.0163 | −0.0026 |
| 0.14 | −0.0593 | −0.0219 | −0.0034 |
| 0.16 | −0.0747 | −0.0281 | −0.0041 |
| 0.18 | −0.0910 | −0.0349 | −0.0048 |
| 0.20 | −0.1077 | −0.0422 | −0.0053 |
| 0.22 | −0.1246 | −0.0498 | −0.0057 |
| 0.24 | −0.1412 | −0.0576 | −0.0059 |

Its rise is its mean move away from the gap at ±0.04 Å⁻¹, and a parabola has m/mₑ = 3.81 eV Å² × k² over that rise. These masses are the fitted series' at this one point, and the next section's average over all the warm carriers.

| Along | Rise (meV) | Mass (mₑ) |
| --- | --- | --- |
| [−1 0 0] | 5.50 | 1.1 |
| [−1 2 0] | 1.90 | 3.2 |
| [−1 0 2] | 0.40 | 15 |

The band at the electrons' edge, in eV from that edge, through k = (0, 0, 0.5):

| Distance (Å⁻¹) | Along (−0.29, −0.96, 0.00) | Along (−0.96, 0.29, 0.00) | Along [−1 0 2] |
| --- | --- | --- | --- |
| −0.24 | 0.4560 | 0.3994 | 0.0060 |
| −0.22 | 0.3992 | 0.3637 | 0.0059 |
| −0.20 | 0.3393 | 0.3224 | 0.0057 |
| −0.18 | 0.2800 | 0.2757 | 0.0052 |
| −0.16 | 0.2246 | 0.2255 | 0.0047 |
| −0.14 | 0.1748 | 0.1755 | 0.0040 |
| −0.12 | 0.1307 | 0.1296 | 0.0032 |
| −0.10 | 0.0921 | 0.0903 | 0.0025 |
| −0.08 | 0.0594 | 0.0584 | 0.0017 |
| −0.06 | 0.0335 | 0.0334 | 0.0011 |
| −0.04 | 0.0149 | 0.0152 | 0.0005 |
| −0.02 | 0.0037 | 0.0038 | 0.0001 |
| 0.00 | 0.0000 | 0.0000 | 0.0000 |
| 0.02 | 0.0037 | 0.0038 | 0.0001 |
| 0.04 | 0.0149 | 0.0152 | 0.0005 |
| 0.06 | 0.0335 | 0.0334 | 0.0011 |
| 0.08 | 0.0594 | 0.0584 | 0.0017 |
| 0.10 | 0.0921 | 0.0903 | 0.0025 |
| 0.12 | 0.1307 | 0.1296 | 0.0032 |
| 0.14 | 0.1748 | 0.1755 | 0.0040 |
| 0.16 | 0.2246 | 0.2255 | 0.0047 |
| 0.18 | 0.2800 | 0.2757 | 0.0052 |
| 0.20 | 0.3393 | 0.3224 | 0.0057 |
| 0.22 | 0.3992 | 0.3637 | 0.0059 |
| 0.24 | 0.4560 | 0.3994 | 0.0060 |

Its rises and masses are found in the same way.

| Along | Rise (meV) | Mass (mₑ) |
| --- | --- | --- |
| (−0.29, −0.96, 0.00) | 14.90 | 0.41 |
| (−0.96, 0.29, 0.00) | 15.20 | 0.40 |
| [−1 0 2] | 0.50 | 12 |

### Effective masses

The mass that counts for conduction averages over every valley and band that the carriers occupy. With one time τ between collisions, σ = ne²τ/m, so the calculated σ/τ and n give the tensor 1/m without any knowledge of τ.

For holes at 300 K, BoltzTraP2 returned these densities and conductivities, with σ/τ in 10¹⁶ S/(m s):

| Fermi level into the band (eV) | Holes per cm³ | xx | xy | xz | yy | yz | zz |
| --- | --- | --- | --- | --- | --- | --- | --- |
| −0.250 | 1.09×10¹⁶ | 0.0217 | −0.0020 | 0.0000 | 0.0068 | 0.0000 | 0.0001 |
| −0.230 | 2.36×10¹⁶ | 0.0471 | −0.0042 | 0.0000 | 0.0147 | 0.0000 | 0.0001 |
| −0.210 | 5.11×10¹⁶ | 0.1021 | −0.0092 | 0.0000 | 0.0319 | −0.0001 | 0.0003 |
| −0.190 | 1.11×10¹⁷ | 0.2214 | −0.0199 | 0.0000 | 0.0692 | −0.0001 | 0.0007 |
| −0.170 | 2.40×10¹⁷ | 0.4797 | −0.0431 | 0.0000 | 0.1500 | −0.0002 | 0.0015 |
| −0.150 | 5.20×10¹⁷ | 1.0389 | −0.0933 | 0.0000 | 0.3249 | −0.0005 | 0.0032 |
| −0.130 | 1.13×10¹⁸ | 2.2483 | −0.2019 | 0.0001 | 0.7029 | −0.0011 | 0.0069 |
| −0.110 | 2.43×10¹⁸ | 4.8560 | −0.4361 | 0.0002 | 1.5178 | −0.0024 | 0.0149 |
| −0.090 | 5.24×10¹⁸ | 10.4455 | −0.9385 | 0.0004 | 3.2627 | −0.0051 | 0.0318 |
| −0.070 | 1.12×10¹⁹ | 22.2748 | −2.0033 | 0.0008 | 6.9483 | −0.0107 | 0.0665 |
| −0.050 | 2.35×10¹⁹ | 46.6669 | −4.2062 | 0.0018 | 14.5154 | −0.0219 | 0.1339 |
| −0.030 | 4.80×10¹⁹ | 94.4935 | −8.5539 | 0.0038 | 29.2188 | −0.0421 | 0.2507 |
| −0.010 | 9.31×10¹⁹ | 180.3790 | −16.4607 | 0.0080 | 55.1306 | −0.0732 | 0.4156 |

Between those rows, the 1.0×10¹⁷ holes per cm³ of a net doping of 10¹⁷ have this σ/τ, in the same unit:

```
    0.199729    -0.017929     0.000007
   -0.017929     0.062459    -0.000099
    0.000007    -0.000099     0.000619
```

Dividing by ne²/mₑ = 0.2818, also in that unit, gives 1/m in 1/mₑ:

```
    0.70878    -0.06362     0.00003
   -0.06362     0.22165    -0.00035
    0.00003    -0.00035     0.00220
```

Its principal masses are 1.4 along [1 0 0], 4.7 along [−1 2 0] and over 30 along [−1 0 2]. The conductivity mass of grains side by side is their harmonic mean, 3.22 mₑ. The Fermi level lies 0.193 eV from the edge, inside the gap, where one parabolic band of free electrons would hold 1.46×10¹⁶ per cm³. The density-of-states mass is therefore (1.00×10¹⁷/1.46×10¹⁶)^(2/3) = 3.61 mₑ.

With four different tenths of the k-points left out of the fit, though never the two at the edges, the conductivity mass is 3.215, 3.218, 3.213 and 3.218. Its largest change, 0.0039 mₑ, is taken as the error from the sampling.

For electrons at 300 K, BoltzTraP2 returned these densities and conductivities, with σ/τ in 10¹⁶ S/(m s):

| Fermi level into the band (eV) | Electrons per cm³ | xx | xy | xz | yy | yz | zz |
| --- | --- | --- | --- | --- | --- | --- | --- |
| −0.210 | 1.18×10¹⁶ | 0.0600 | 0.0019 | 0.0000 | 0.0657 | 0.0000 | 0.0005 |
| −0.190 | 2.55×10¹⁶ | 0.1301 | 0.0041 | 0.0000 | 0.1423 | 0.0000 | 0.0012 |
| −0.170 | 5.53×10¹⁶ | 0.2819 | 0.0089 | −0.0001 | 0.3084 | 0.0000 | 0.0026 |
| −0.150 | 1.20×10¹⁷ | 0.6107 | 0.0193 | −0.0002 | 0.6681 | −0.0001 | 0.0056 |
| −0.130 | 2.59×10¹⁷ | 1.3216 | 0.0418 | −0.0005 | 1.4459 | −0.0002 | 0.0120 |
| −0.110 | 5.60×10¹⁷ | 2.8548 | 0.0903 | −0.0010 | 3.1235 | −0.0004 | 0.0261 |
| −0.090 | 1.21×10¹⁸ | 6.1426 | 0.1946 | −0.0022 | 6.7212 | −0.0009 | 0.0563 |
| −0.070 | 2.57×10¹⁸ | 13.1068 | 0.4160 | −0.0046 | 14.3445 | −0.0019 | 0.1213 |
| −0.050 | 5.41×10¹⁸ | 27.4941 | 0.8761 | −0.0095 | 30.1025 | −0.0040 | 0.2597 |
| −0.030 | 1.10×10¹⁹ | 55.8121 | 1.7924 | −0.0186 | 61.1541 | −0.0081 | 0.5488 |
| −0.010 | 2.12×10¹⁹ | 107.0490 | 3.4857 | −0.0338 | 117.4450 | −0.0156 | 1.1345 |
| +0.010 | 3.78×10¹⁹ | 188.9530 | 6.2865 | −0.0551 | 207.6710 | −0.0273 | 2.2645 |
| +0.030 | 6.11×10¹⁹ | 302.1680 | 10.3445 | −0.0809 | 332.7540 | −0.0414 | 4.2993 |
| +0.050 | 9.01×10¹⁹ | 439.2230 | 15.5458 | −0.1078 | 484.5330 | −0.0522 | 7.6652 |

Between those rows, the 1.0×10¹⁷ electrons per cm³ of a net doping of 10¹⁷ have this σ/τ, in the same unit:

```
    0.5100     0.0161    -0.0002
    0.0161     0.5580    -0.0001
   -0.0002    -0.0001     0.0046
```

Dividing by ne²/mₑ = 0.2818, also in that unit, gives 1/m in 1/mₑ:

```
    1.810     0.057    -0.001
    0.057     1.980     0.000
   -0.001     0.000     0.016
```

Its principal masses are 0.50 along (0.29, 0.96, 0.00), 0.56 along (0.96, −0.29, 0.00) and over 30 along [−1 0 2]. The conductivity mass of grains side by side is their harmonic mean, 0.788 mₑ. The Fermi level lies 0.155 eV from the edge, inside the gap, where one parabolic band of free electrons would hold 6.32×10¹⁶ per cm³. The density-of-states mass is therefore (1.00×10¹⁷/6.32×10¹⁶)^(2/3) = 1.36 mₑ.

With four different tenths of the k-points left out of the fit, though never the two at the edges, the conductivity mass is 0.7879, 0.7872, 0.7881 and 0.7879. Its largest change, 9.6×10⁻⁴ mₑ, is taken as the error from the sampling. BoltzTraP2's four fits and sums, for both carriers, took 11 s on 4 CPUs (AMD EPYC).

Hotter carriers reach further from the edge, where a band is no longer a parabola and other valleys begin:

| Carriers | T (K) | Lightest | Middle | Heaviest | Conductivity mass | Density-of-states mass |
| --- | --- | --- | --- | --- | --- | --- |
| holes | 300 | 1.39 | 4.68 | over 30 | 3.22 | 3.61 |
| holes | 600 | 1.88 | 7.20 | over 30 | 4.46 | 3.17 |
| holes | 900 | 2.49 | 10.0 | over 30 | 5.98 | 2.84 |
| electrons | 300 | 0.501 | 0.558 | over 30 | 0.788 | 1.36 |
| electrons | 600 | 0.533 | 0.605 | 22.1 | 0.839 | 1.16 |
| electrons | 900 | 0.575 | 0.668 | 13.1 | 0.906 | 1.08 |

### The undoped crystal

A band holds carriers as N = 2(m kT/2πħ²)^(3/2) levels at its edge would, with m the density-of-states mass above. Heat then excites nᵢ = √(N_c N_v) exp(−E_g/2kT) of each kind. The gap is 2.240 + 1.919 = 4.159 eV, with the correction from the dielectric-dependent hybrid of r²SCAN, and is kept at its value for atoms at rest. Hybrids differ in how much exact exchange they mix in, and so in the gap. In the calculation of this polymorph's optics, HSE06 widens it by 2.874 − 2.209 = 0.665 eV. That would multiply nᵢ at 300 K by exp((1.919 − 0.665) eV/2kT), which is about 3.4×10¹⁰, and shows how uncertain nᵢ is.

| T (K) | N_c (per cm³) | N_v (per cm³) | E_g/2kT | nᵢ (per cm³) | Fermi level above the valence top (eV) |
| --- | --- | --- | --- | --- | --- |
| 300 | 3.97×10¹⁹ | 1.72×10²⁰ | 80.44 | 9.57×10⁻¹⁶ | 2.099 |
| 600 | 8.83×10¹⁹ | 4.01×10²⁰ | 40.22 | 640 | 2.119 |
| 900 | 1.46×10²⁰ | 6.24×10²⁰ | 26.81 | 6.82×10⁸ | 2.136 |

### The Hall effect

With one kind of carrier alone, a Hall measurement gives n/r in place of the carriers' density n. With one time between collisions, the factor r is 1 for a single parabolic band, and departs from it where bands are warped or where light and heavy carriers conduct together. The sums were taken on a mesh of 63×63×45. For each carrier, S is the sum of v²(−∂f/∂E) along an axis, in 1/mₑ, and A is that of the slopes times the band's curvature in the plane of two axes, in 1/mₑ². For a field along axis 3, r₃ = A₁₂/(S₁S₂), and likewise for the others. None is given where the carriers would have to move along an axis with a mass over 3, since they would hop. A time that changes with energy would raise r. The fit and these sums took 2 s on 16 CPUs (AMD EPYC).

For electrons, axes 1, 2 and 3 lie along (−0.29, −0.96, 0.00), (−0.96, 0.29, 0.00) and [−1 0 2].

| T (K) | Per cm³ | S₁ | S₂ | S₃ | A₂₃ | A₁₃ | A₁₂ | r₃ |
| --- | --- | --- | --- | --- | --- | --- | --- | --- |
| 300 | 10¹⁷ | 1.998 | 1.793 | 0.01647 | −0.01964 | 0.006690 | 3.677 | 1.03 |
| 300 | 10¹⁹ | 1.991 | 1.784 | 0.01758 | −0.02137 | 0.006720 | 3.645 | 1.03 |
| 300 | 10²⁰ | 1.919 | 1.702 | 0.03210 | −0.03688 | 0.01095 | 3.361 | 1.03 |
| 600 | 10¹⁷ | 1.877 | 1.654 | 0.04526 | −0.03964 | 0.01590 | 3.223 | 1.04 |
| 600 | 10¹⁹ | 1.871 | 1.647 | 0.04673 | −0.04065 | 0.01638 | 3.200 | 1.04 |
| 600 | 10²⁰ | 1.811 | 1.580 | 0.06180 | −0.04928 | 0.02154 | 2.984 | 1.04 |
| 900 | 10¹⁷ | 1.739 | 1.497 | 0.07621 | −0.03749 | 0.02788 | 2.778 | 1.07 |
| 900 | 10¹⁹ | 1.733 | 1.490 | 0.07758 | −0.03764 | 0.02839 | 2.759 | 1.07 |
| 900 | 10²⁰ | 1.678 | 1.427 | 0.09043 | −0.03771 | 0.03330 | 2.578 | 1.08 |

### Limits

A mass's error bar is its largest change when a tenth of the k-points is left out of the fit. That covers the sampling alone, and not the functional or the model. Along [−1 0 2] the electrons' mass is over 3, so their motion that way would be by hopping, and band transport's values along it aren't to be believed. Spin–orbit coupling is left out of S28, though heavy elements make up much of a band edge in the run that relaxed the cell, so that side's mass is uncertain. No Boltzmann mobility is given for holes. The holes' conductivity mass is over 3 electron masses, so they would go only about an atomic spacing between collisions, and band transport doesn't describe them. No Boltzmann mobility is given for electrons. It would need the static permittivity and the elastic constants of this cell from DFT. Whether the crystal can be doped is a question for its defects.

## Thermoelectric transport in K4TlSb6AuO18 (S28)

The bands are VASP's, in r²SCAN, with a Hubbard U where the polymorph has one.

The values are those of state S28, which stands for the polymorph. The bands, and any rates of scattering, are those of the calculation of the carriers.

### From the bands alone

The Seebeck coefficient S is the mean entropy that a carrier takes with it, over its charge. It depends on how the time between collisions changes with energy, and not on its size, so with few carriers, all of one kind, the bands nearly settle it. Rigid bands are filled to each doping. Two simple models show how much it hangs on the scattering: one time for all carriers, and a rate in proportion to the density of states, as sound waves give. σ/τ is the conductivity for each second of that one time. A mean S is tr(σS)/tr σ, in which each direction counts by its conductivity, so off-diagonal terms can put it outside the three entries shown. The second model's rate can turn the sign of S, which is that model's doing and no prediction. Where heat excites about as many carriers as the doping gives, electrons and holes cancel in S, which then hangs on the gap and on the ratio of their times.

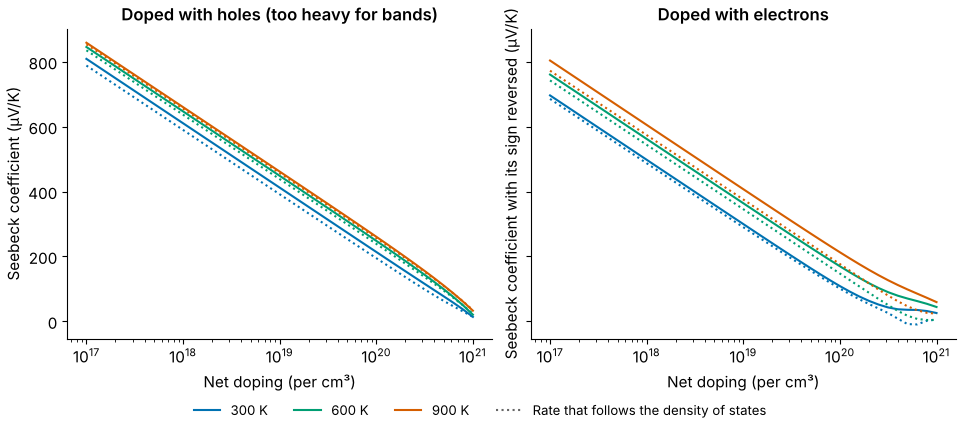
The Seebeck coefficient of K4TlSb6AuO18 (S28) from its bands alone, for grains side by side. Solid lines give every carrier the same time between collisions, and dotted ones a rate of scattering in proportion to the density of states. Where the carriers are too heavy for bands, the values are only formal.

With holes, which are too heavy for band transport, so that these are formal values, BoltzTraP2's sums give the following, with S in μV/K:

| T (K) | Net doping per cm³ | Fermi level into the band (eV) | S xx | S yy | S zz | Mean S | Mean S in the second model | σ/τ (S/(m s)) |
| --- | --- | --- | --- | --- | --- | --- | --- | --- |
| 300 | 10¹⁷ | −0.193 | +813 | +797 | +716 | +809 | +788 | 8.76×10¹⁴ |
| 300 | 3×10¹⁷ | −0.164 | +718 | +703 | +621 | +714 | +694 | 2.63×10¹⁵ |
| 300 | 10¹⁸ | −0.133 | +614 | +599 | +517 | +611 | +590 | 8.76×10¹⁵ |
| 300 | 3×10¹⁸ | −0.105 | +519 | +504 | +423 | +516 | +495 | 2.63×10¹⁶ |
| 300 | 10¹⁹ | −0.073 | +416 | +400 | +319 | +412 | +392 | 8.73×10¹⁶ |
| 300 | 3×10¹⁹ | −0.043 | +321 | +305 | +223 | +318 | +297 | 2.60×10¹⁷ |
| 300 | 10²⁰ | −0.008 | +218 | +200 | +118 | +214 | +195 | 8.42×10¹⁷ |
| 300 | 3×10²⁰ | +0.034 | +124 | +103 | +26 | +120 | +103 | 2.31×10¹⁸ |
| 300 | 10²¹ | +0.113 | +12 | +8 | 0 | +14 | +14 | 4.97×10¹⁸ |
| 600 | 10¹⁷ | −0.429 | +847 | +836 | +795 | +846 | +835 | 6.32×10¹⁴ |
| 600 | 3×10¹⁷ | −0.372 | +752 | +742 | +700 | +751 | +741 | 1.90×10¹⁵ |
| 600 | 10¹⁸ | −0.310 | +649 | +638 | +597 | +647 | +637 | 6.32×10¹⁵ |
| 600 | 3×10¹⁸ | −0.253 | +554 | +543 | +502 | +553 | +542 | 1.89×10¹⁶ |
| 600 | 10¹⁹ | −0.190 | +450 | +439 | +399 | +449 | +438 | 6.30×10¹⁶ |
| 600 | 3×10¹⁹ | −0.132 | +355 | +344 | +305 | +353 | +344 | 1.87×10¹⁷ |
| 600 | 10²⁰ | −0.066 | +249 | +239 | +204 | +248 | +239 | 6.06×10¹⁷ |
| 600 | 3×10²⁰ | +0.002 | +149 | +140 | +122 | +149 | +142 | 1.65×10¹⁸ |
| 600 | 10²¹ | +0.110 | +16 | +24 | +127 | +20 | +24 | 3.58×10¹⁸ |
| 900 | 10¹⁷ | −0.678 | +857 | +857 | +922 | +859 | +854 | 4.72×10¹⁴ |
| 900 | 3×10¹⁷ | −0.593 | +763 | +762 | +828 | +764 | +759 | 1.41×10¹⁵ |
| 900 | 10¹⁸ | −0.499 | +659 | +659 | +724 | +660 | +655 | 4.71×10¹⁵ |
| 900 | 3×10¹⁸ | −0.414 | +564 | +564 | +630 | +566 | +561 | 1.41×10¹⁶ |
| 900 | 10¹⁹ | −0.320 | +460 | +460 | +527 | +462 | +457 | 4.70×10¹⁶ |
| 900 | 3×10¹⁹ | −0.234 | +365 | +365 | +435 | +366 | +362 | 1.40×10¹⁷ |
| 900 | 10²⁰ | −0.136 | +259 | +260 | +341 | +261 | +257 | 4.52×10¹⁷ |
| 900 | 3×10²⁰ | −0.039 | +158 | +162 | +276 | +160 | +158 | 1.23×10¹⁸ |
| 900 | 10²¹ | +0.103 | +24 | +47 | +272 | +33 | +35 | 2.72×10¹⁸ |

With four different tenths of the k-points left out of the fit, the mean S at 300 K and 10¹⁹ holes per cm³ is +412.1, +412.5, +412.0 and +412.3.

With electrons, BoltzTraP2's sums give the following, with S in μV/K:

| T (K) | Net doping per cm³ | Fermi level into the band (eV) | S xx | S yy | S zz | Mean S | Mean S in the second model | σ/τ (S/(m s)) |
| --- | --- | --- | --- | --- | --- | --- | --- | --- |
| 300 | 10¹⁷ | −0.155 | −695 | −696 | −828 | −696 | −686 | 3.58×10¹⁵ |
| 300 | 3×10¹⁷ | −0.126 | −601 | −602 | −733 | −602 | −591 | 1.07×10¹⁶ |
| 300 | 10¹⁸ | −0.095 | −497 | −498 | −629 | −498 | −487 | 3.57×10¹⁶ |
| 300 | 3×10¹⁸ | −0.066 | −402 | −403 | −534 | −403 | −393 | 1.07×10¹⁷ |
| 300 | 10¹⁹ | −0.033 | −299 | −300 | −429 | −300 | −290 | 3.56×10¹⁷ |
| 300 | 3×10¹⁹ | +0.002 | −205 | −206 | −329 | −206 | −198 | 1.06×10¹⁸ |
| 300 | 10²⁰ | +0.056 | −107 | −108 | −208 | −109 | −101 | 3.43×10¹⁸ |
| 300 | 3×10²⁰ | +0.162 | −42 | −44 | −106 | −45 | −29 | 9.38×10¹⁸ |
| 300 | 10²¹ | +0.361 | −24 | −24 | −45 | −26 | −5 | 2.42×10¹⁹ |
| 600 | 10¹⁷ | −0.351 | −758 | −760 | −894 | −761 | −743 | 3.36×10¹⁵ |
| 600 | 3×10¹⁷ | −0.294 | −663 | −665 | −800 | −666 | −648 | 1.01×10¹⁶ |
| 600 | 10¹⁸ | −0.231 | −559 | −562 | −696 | −562 | −544 | 3.36×10¹⁶ |
| 600 | 3×10¹⁸ | −0.174 | −465 | −467 | −601 | −468 | −449 | 1.01×10¹⁷ |
| 600 | 10¹⁹ | −0.110 | −361 | −363 | −496 | −364 | −346 | 3.35×10¹⁷ |
| 600 | 3×10¹⁹ | −0.048 | −267 | −269 | −398 | −270 | −251 | 9.98×10¹⁷ |
| 600 | 10²⁰ | +0.034 | −166 | −169 | −286 | −170 | −147 | 3.24×10¹⁸ |
| 600 | 3×10²⁰ | +0.150 | −87 | −92 | −180 | −93 | −54 | 8.97×10¹⁸ |
| 600 | 10²¹ | +0.351 | −42 | −41 | −72 | −44 | −4 | 2.29×10¹⁹ |
| 900 | 10¹⁷ | −0.565 | −799 | −803 | −920 | −804 | −773 | 3.11×10¹⁵ |
| 900 | 3×10¹⁷ | −0.480 | −705 | −708 | −826 | −709 | −678 | 9.33×10¹⁵ |
| 900 | 10¹⁸ | −0.386 | −601 | −604 | −722 | −606 | −574 | 3.11×10¹⁶ |
| 900 | 3×10¹⁸ | −0.300 | −506 | −510 | −627 | −511 | −479 | 9.32×10¹⁶ |
| 900 | 10¹⁹ | −0.205 | −403 | −406 | −523 | −407 | −376 | 3.10×10¹⁷ |
| 900 | 3×10¹⁹ | −0.116 | −309 | −312 | −426 | −314 | −281 | 9.24×10¹⁷ |
| 900 | 10²⁰ | −0.006 | −208 | −211 | −316 | −213 | −177 | 3.00×10¹⁸ |
| 900 | 3×10²⁰ | +0.125 | −124 | −128 | −210 | −130 | −83 | 8.32×10¹⁸ |
| 900 | 10²¹ | +0.336 | −58 | −56 | −88 | −59 | −23 | 2.12×10¹⁹ |

With four different tenths of the k-points left out of the fit, the mean S at 300 K and 10¹⁹ electrons per cm³ is −299.8, −299.8, −299.8 and −299.9.

### Limits

The error bar on a Seebeck coefficient from the bands alone is its largest change when a tenth of the k-points is left out of the fit. That covers the sampling alone, and not the functional or the model. Along [−1 0 2] the electrons' mass is over 3, so their motion that way would be by hopping, and band transport's values along it aren't to be believed. Spin–orbit coupling is left out of S28, though heavy elements make up much of a band edge in the run that relaxed the cell, so that side's mass is uncertain. No power factor is given for holes. The holes' conductivity mass is over 3 electron masses, so they would go only about an atomic spacing between collisions, and band transport doesn't describe them. No power factor is given for electrons. It would need the static permittivity and the elastic constants of this cell from DFT. The holes are so heavy that they may hop, and the Seebeck coefficient of a band then doesn't apply. The bands are taken as rigid, and as they are at 0 K. Whether the crystal can be doped so far, or survives these temperatures, isn't decided here.
